# Simulated properties of Rb3Li2Tl2Ag2Sb9O27, polymorph S23

The nominal charges in Rb3Li2Tl2Ag2Sb9O27 are Rb +1, Li +1, Tl +1, Ag +1, Sb +5 and O -2. A structure search gave the polymorphs and their orderings their names. “The learned potential” is the interatomic potential of that search. Our DFT code, like VASP, is a plane-wave DFT code. These logs supplement a report on the compound, whose other calculations supply the inputs that aren't derived here.

S23, an ordered state, as relaxed in r²SCAN+rVV10 with no U, in fractional coordinates:
P1; a 8.121, b 9.102, c 9.637, α 71.7, β 88.3, γ 67.9
Rb 0.518 0.806 0.031
Rb 0.511 0.189 0.027
Rb 0.771 0.318 0.279
Li 0.004 0.962 0.646
Li 0.351 0.831 0.684
Tl 0.865 0.601 0.328
Tl 0.858 0.939 0.313
Ag 0.198 0.229 0.681
Ag 0.223 0.535 0.685
Sb 0.036 0.008 0.974
Sb 0.310 0.788 0.365
Sb 0.683 0.558 0.671
Sb 0.026 0.342 0.982
Sb 0.297 0.124 0.365
Sb 0.677 0.897 0.666
Sb 0.039 0.675 0.973
Sb 0.313 0.456 0.356
Sb 0.676 0.232 0.667
O 0.761 0.075 0.545
O 0.155 0.975 0.446
O 0.157 0.898 0.177
O 0.192 0.814 0.906
O 0.592 0.720 0.785
O 0.432 0.681 0.568
O 0.459 0.596 0.296
O 0.879 0.547 0.034
O 0.924 0.445 0.775
O 0.756 0.411 0.544
O 0.154 0.323 0.430
O 0.136 0.236 0.185
O 0.193 0.140 0.928
O 0.598 0.050 0.787
O 0.426 0.011 0.567
O 0.446 0.934 0.295
O 0.884 0.873 0.032
O 0.926 0.785 0.766
O 0.754 0.744 0.546
O 0.159 0.648 0.429
O 0.157 0.572 0.174
O 0.191 0.469 0.926
O 0.597 0.383 0.787
O 0.436 0.345 0.557
O 0.450 0.257 0.295
O 0.877 0.203 0.033
O 0.927 0.111 0.766
Rb has 7 or 8 O at 2.68–3.15 Å (uncounted ones from 3.25); Li has 3 or 4 O at 1.94–2.25 Å; Tl has 6 or 7 O at 2.63–3.05 Å; Ag has 4 O at 2.24–2.66 Å (uncounted ones from 2.71); Sb has 6 O at 1.94–2.06 Å.
By those neighbours, the Rb polyhedra share edges and faces with one another and form chains; no two Li share an anion; the Tl polyhedra share edges with one another and form isolated groups; the Ag polyhedra share corners with one another and form isolated groups; the Sb polyhedra share corners and edges with one another and form sheets. All the bonds between cations and anions together form a three-dimensional network.

A calculation below may use another cell or other axes, or relax the structure again.

## Charges and bonding of Rb3Li2Tl2Ag2Sb9O27 in polymorph S23

It is one ordered structure, in space group P1.

Bader's analysis divides space at the surfaces across which the electron density has no gradient, so that each nucleus has a basin. The basins were found in the density of all electrons, rebuilt from the projector-augmented waves, with the weights of Yu and Trinkle in critic2. The smooth valence density was then added up in them, since a grid can't resolve the cusps at the nuclei.

The cell has 45 atoms, and these vectors in Å, which fix the axes x, y and z and all fractional coordinates: a₁ = (8.1206, 0.0000, 0.0000); a₂ = (3.4219, 8.4344, 0.0000); a₃ = (0.2785, 3.1517, 9.1027). The density is that of r²SCAN+rVV10 in VASP at 600 eV, on a 3×2×2 mesh of k-points, and is tabulated on a grid of 144×160×162 points.

```
       N       E                     dE             d eps       ncg     rms          rms(c)
DAV:   1    -0.667461576795E+03   -0.66746E+03   -0.16889E+02  6728   0.187E+02    0.818E+01
DAV:   2    -0.665988929951E+03    0.14726E+01   -0.32665E+02  7048   0.130E+02    0.558E+01
DAV:   3    -0.653237976334E+03    0.12751E+02   -0.43932E+01  7128   0.494E+01    0.439E+01
DAV:   4    -0.651092471371E+03    0.21455E+01   -0.33918E+01  7064   0.574E+01    0.134E+01
DAV:   5    -0.650191790848E+03    0.90068E+00   -0.40348E+01  7064   0.296E+01    0.482E+00
DAV:   6    -0.650169933037E+03    0.21858E-01   -0.21076E+00  7616   0.155E+01    0.364E+00
DAV:   7    -0.650033213065E+03    0.13672E+00   -0.29116E-01  7648   0.728E+00    0.117E+00
DAV:   8    -0.650019758244E+03    0.13455E-01   -0.31864E-01  7592   0.566E+00    0.771E-01
DAV:   9    -0.650049555896E+03   -0.29798E-01   -0.28440E-01  7680   0.362E+00    0.961E-01
DAV:  10    -0.650054630288E+03   -0.50744E-02   -0.42751E-02  7632   0.151E+00    0.892E-01
DAV:  11    -0.650046415298E+03    0.82150E-02   -0.16058E-02  6848   0.175E+00    0.837E-01
DAV:  12    -0.650048922096E+03   -0.25068E-02   -0.47797E-02  7264   0.296E+00    0.551E-01
DAV:  13    -0.650046108087E+03    0.28140E-02   -0.21625E-02  7536   0.171E+00    0.293E-01
DAV:  14    -0.650045812709E+03    0.29538E-03   -0.64216E-03  7592   0.722E-01    0.476E-01
DAV:  15    -0.650046185138E+03   -0.37243E-03   -0.29796E-03  7592   0.445E-01    0.931E-01
DAV:  16    -0.650046513737E+03   -0.32860E-03   -0.83170E-04  7000   0.454E-01    0.950E-01
DAV:  17    -0.650046245437E+03    0.26830E-03   -0.10792E-03  6936   0.388E-01    0.664E-01
DAV:  18    -0.650046240879E+03    0.45585E-05   -0.56497E-04  7144   0.175E-01    0.630E-01
DAV:  19    -0.650046258833E+03   -0.17954E-04   -0.30456E-04  6816   0.139E-01    0.655E-01
DAV:  20    -0.650046275603E+03   -0.16770E-04   -0.10635E-04  4824   0.107E-01    0.610E-01
DAV:  21    -0.650046242201E+03    0.33402E-04   -0.61111E-05  3672   0.155E-01    0.178E-01
DAV:  22    -0.650046250026E+03   -0.78255E-05   -0.40191E-05  3448   0.812E-02
   1 F= -.65004625E+03 E0= -.65004625E+03  d E =-.791431E-43
```

This is critic2's table, with the atoms in order of atomic number. Volumes are in bohr³, each of 0.14818 Å³. The last column has the valence electrons in each basin, and the columns cp, ncp and mult, which label the sites, aren't used. Nor are Pop and Lap, the sums of the whole density and its Laplacian, which the cusps spoil.

```
* Integrated atomic properties
# Integrable properties 1 to 4
# Id   cp   ncp   Name  Z   mult     Volume            Pop             Lap          electrons
  1    1    1      Li   3   --   2.32475281E+01  2.10085238E+00 -1.74444474E-01  2.10124343E+00
  2    2    2      Li   3   --   2.36444261E+01  2.10079755E+00  8.83405295E-01  2.10099101E+00
  3    3    3      O    8   --   9.13069566E+01  9.29877844E+00  1.49413570E-01  7.30621752E+00
  4    4    4      O    8   --   1.07179775E+02  9.32406094E+00  2.71537107E-02  7.31685756E+00
  5    5    5      O    8   --   8.64693998E+01  9.28643779E+00  3.93204179E-01  7.30103104E+00
  6    6    6      O    8   --   1.16891363E+02  9.30796502E+00  6.48361074E-01  7.29914457E+00
  7    7    7      O    8   --   1.03447426E+02  9.30556989E+00 -6.52152003E-01  7.29537419E+00
  8    8    8      O    8   --   8.62705064E+01  9.35288390E+00 -6.44958008E-02  7.31028225E+00
  9    9    9      O    8   --   1.00191287E+02  9.29340305E+00 -1.74421704E-02  7.26912612E+00
  10   10   10     O    8   --   9.84099155E+01  9.24305702E+00  1.05992388E-01  7.26342081E+00
  11   11   11     O    8   --   8.73985663E+01  9.25353140E+00 -7.08449904E-02  7.25129448E+00
  12   12   12     O    8   --   9.23803142E+01  9.28008867E+00 -6.18109821E+00  7.25574266E+00
  13   13   13     O    8   --   8.68195857E+01  9.22301024E+00  1.97026502E-01  7.23256906E+00
  14   14   14     O    8   --   9.13531214E+01  9.30840728E+00 -1.93962621E-01  7.30642967E+00
  15   15   15     O    8   --   8.89265144E+01  9.22941876E+00  3.04975248E+00  7.23965167E+00
  16   16   16     O    8   --   9.39965469E+01  9.24667017E+00  2.28702365E-01  7.25218079E+00
  17   17   17     O    8   --   8.85690519E+01  9.32245977E+00 -7.44897377E-02  7.30795061E+00
  18   18   18     O    8   --   9.99501574E+01  9.25185974E+00 -4.65548413E+00  7.25568876E+00
  19   19   19     O    8   --   9.47751270E+01  9.26910600E+00 -4.00719239E+00  7.25426955E+00
  20   20   20     O    8   --   9.19293092E+01  9.30659053E+00 -3.65912497E-01  7.30877559E+00
  21   21   21     O    8   --   9.07688718E+01  9.22934154E+00  1.15860835E-02  7.24691295E+00
  22   22   22     O    8   --   8.31649380E+01  9.22734565E+00 -2.68629285E+00  7.23862121E+00
  23   23   23     O    8   --   9.28441160E+01  9.28542597E+00  5.37358686E-01  7.29533358E+00
  24   24   24     O    8   --   9.36909388E+01  9.23569839E+00  1.87352255E+00  7.23094539E+00
  25   25   25     O    8   --   1.00775573E+02  9.23605771E+00  1.38197216E+00  7.24256315E+00
  26   26   26     O    8   --   8.12915364E+01  9.26868268E+00 -1.65210312E-01  7.26095307E+00
  27   27   27     O    8   --   1.00926761E+02  9.30211176E+00 -7.56434663E+00  7.27251939E+00
  28   28   28     O    8   --   9.74957201E+01  9.24807935E+00  2.32142466E+00  7.26203394E+00
  29   29   29     O    8   --   9.09445643E+01  9.31468087E+00  7.55409614E-01  7.31013050E+00
  30   30   30     Rb   37  --   1.61044447E+02  3.60240920E+01 -1.27414758E+00  8.12861241E+00
  31   31   31     Rb   37  --   1.59445472E+02  3.47963279E+01  2.90763609E-01  8.12772368E+00
  32   32   32     Rb   37  --   1.55108831E+02  4.35499173E+01  2.23339718E+00  8.14785475E+00
  33   33   33     Ag   47  --   1.30508474E+02  4.47357762E+01  3.75733326E+00  1.83375455E+01
  34   34   34     Ag   47  --   1.31205835E+02  4.75392028E+01 -3.98333614E+00  1.83374899E+01
  35   35   35     Sb   51  --   6.20504146E+01  4.82556637E+01 -1.87941478E+00  1.19921444E+01
  36   36   36     Sb   51  --   6.20782378E+01  4.82972608E+01 -1.01284853E+00  1.19944455E+01
  37   37   37     Sb   51  --   6.29944484E+01  4.63482278E+01 -1.45902252E+00  1.19838891E+01
  38   38   38     Sb   51  --   6.21908136E+01  4.79398695E+01 -3.30748694E+00  1.19813376E+01
  39   39   39     Sb   51  --   6.24774635E+01  4.68350290E+01 -1.08421612E+00  1.19818103E+01
  40   40   40     Sb   51  --   6.34751512E+01  4.64808925E+01  2.95694741E-01  1.20087569E+01
  41   41   41     Sb   51  --   6.25755910E+01  4.64823584E+01 -1.47911696E+00  1.19724809E+01
  42   42   42     Sb   51  --   6.20935995E+01  4.65874495E+01 -9.55395151E-01  1.19794294E+01
  43   43   43     Sb   51  --   6.28041251E+01  4.74375543E+01 -2.18374870E+00  1.20021505E+01
  44   44   44     Tl   81  --   1.59943120E+02  7.92891511E+01  2.97455603E+01  1.42085055E+01
  45   45   45     Tl   81  --   1.62284404E+02  7.80201655E+01 -3.39493216E+00  1.42275705E+01
------------------------------------------------------------------------------------------------
  Sum                            4.20734032E+03  1.04327131E+03 -1.90665261E-11  3.98000001E+02
```

critic2 took 13.3 s, reading the grids included, with 16 threads (AMD EPYC).

The basins hold 398.000 of the cell's 398 valence electrons, and fill 623.46 of its 623.46 Å³. An atom's charge is the valence count that the calculation gives it, less the electrons N in its basin. Its radius is that of a sphere of the basin's volume.

| Site | Atoms | Fractional position | Valence | N | Charge (e) | Volume (Å³) | Radius (Å) |
| --- | --- | --- | --- | --- | --- | --- | --- |
| Rb1 | 1 | 0.518 0.806 0.031 | 9 | 8.129 | +0.871 | 23.86 | 1.79 |
| Rb2 | 1 | 0.511 0.189 0.027 | 9 | 8.128 | +0.872 | 23.63 | 1.78 |
| Rb3 | 1 | 0.771 0.318 0.279 | 9 | 8.148 | +0.852 | 22.98 | 1.76 |
| Li1 | 1 | 0.004 0.962 0.646 | 3 | 2.101 | +0.899 | 3.44 | 0.94 |
| Li2 | 1 | 0.351 0.831 0.684 | 3 | 2.101 | +0.899 | 3.50 | 0.94 |
| Tl1 | 1 | 0.865 0.601 0.328 | 15 | 14.209 | +0.791 | 23.70 | 1.78 |
| Tl2 | 1 | 0.858 0.939 0.313 | 15 | 14.228 | +0.772 | 24.05 | 1.79 |
| Ag1 | 1 | 0.198 0.229 0.681 | 19 | 18.337 | +0.663 | 19.34 | 1.67 |
| Ag2 | 1 | 0.223 0.535 0.685 | 19 | 18.337 | +0.663 | 19.44 | 1.67 |
| Sb1 | 1 | 0.036 0.008 0.974 | 15 | 11.992 | +3.008 | 9.19 | 1.30 |
| Sb2 | 1 | 0.310 0.788 0.365 | 15 | 11.994 | +3.006 | 9.20 | 1.30 |
| Sb3 | 1 | 0.683 0.558 0.671 | 15 | 11.984 | +3.016 | 9.33 | 1.31 |
| Sb4 | 1 | 0.026 0.342 0.982 | 15 | 11.981 | +3.019 | 9.22 | 1.30 |
| Sb5 | 1 | 0.297 0.124 0.365 | 15 | 11.982 | +3.018 | 9.26 | 1.30 |
| Sb6 | 1 | 0.677 0.897 0.666 | 15 | 12.009 | +2.991 | 9.41 | 1.31 |
| Sb7 | 1 | 0.039 0.675 0.973 | 15 | 11.973 | +3.027 | 9.27 | 1.30 |
| Sb8 | 1 | 0.313 0.456 0.356 | 15 | 11.979 | +3.021 | 9.20 | 1.30 |
| Sb9 | 1 | 0.676 0.232 0.667 | 15 | 12.002 | +2.998 | 9.31 | 1.30 |
| O1 | 1 | 0.761 0.075 0.545 | 6 | 7.306 | -1.306 | 13.53 | 1.48 |
| O2 | 1 | 0.155 0.975 0.446 | 6 | 7.317 | -1.317 | 15.88 | 1.56 |
| O3 | 1 | 0.157 0.898 0.177 | 6 | 7.301 | -1.301 | 12.81 | 1.45 |
| O4 | 1 | 0.192 0.814 0.906 | 6 | 7.299 | -1.299 | 17.32 | 1.61 |
| O5 | 1 | 0.592 0.720 0.785 | 6 | 7.295 | -1.295 | 15.33 | 1.54 |
| O6 | 1 | 0.432 0.681 0.568 | 6 | 7.310 | -1.310 | 12.78 | 1.45 |
| O7 | 1 | 0.459 0.596 0.296 | 6 | 7.269 | -1.269 | 14.85 | 1.52 |
| O8 | 1 | 0.879 0.547 0.034 | 6 | 7.263 | -1.263 | 14.58 | 1.52 |
| O9 | 1 | 0.924 0.445 0.775 | 6 | 7.251 | -1.251 | 12.95 | 1.46 |
| O10 | 1 | 0.756 0.411 0.544 | 6 | 7.256 | -1.256 | 13.69 | 1.48 |
| O11 | 1 | 0.154 0.323 0.430 | 6 | 7.233 | -1.233 | 12.87 | 1.45 |
| O12 | 1 | 0.136 0.236 0.185 | 6 | 7.306 | -1.306 | 13.54 | 1.48 |
| O13 | 1 | 0.193 0.140 0.928 | 6 | 7.240 | -1.240 | 13.18 | 1.47 |
| O14 | 1 | 0.598 0.050 0.787 | 6 | 7.252 | -1.252 | 13.93 | 1.49 |
| O15 | 1 | 0.426 0.011 0.567 | 6 | 7.308 | -1.308 | 13.12 | 1.46 |
| O16 | 1 | 0.446 0.934 0.295 | 6 | 7.256 | -1.256 | 14.81 | 1.52 |
| O17 | 1 | 0.884 0.873 0.032 | 6 | 7.254 | -1.254 | 14.04 | 1.50 |
| O18 | 1 | 0.926 0.785 0.766 | 6 | 7.309 | -1.309 | 13.62 | 1.48 |
| O19 | 1 | 0.754 0.744 0.546 | 6 | 7.247 | -1.247 | 13.45 | 1.48 |
| O20 | 1 | 0.159 0.648 0.429 | 6 | 7.239 | -1.239 | 12.32 | 1.43 |
| O21 | 1 | 0.157 0.572 0.174 | 6 | 7.295 | -1.295 | 13.76 | 1.49 |
| O22 | 1 | 0.191 0.469 0.926 | 6 | 7.231 | -1.231 | 13.88 | 1.49 |
| O23 | 1 | 0.597 0.383 0.787 | 6 | 7.243 | -1.243 | 14.93 | 1.53 |
| O24 | 1 | 0.436 0.345 0.557 | 6 | 7.261 | -1.261 | 12.05 | 1.42 |
| O25 | 1 | 0.450 0.257 0.295 | 6 | 7.272 | -1.272 | 14.96 | 1.53 |
| O26 | 1 | 0.877 0.203 0.033 | 6 | 7.262 | -1.262 | 14.45 | 1.51 |
| O27 | 1 | 0.927 0.111 0.766 | 6 | 7.310 | -1.310 | 13.48 | 1.48 |

For an error bar the charges were found again in r²SCAN with lighter settings: 500 eV, a 2×2×2 mesh, a grid of 120×128×144 points and no rVV10.

```
* Integrated atomic properties
# Integrable properties 1 to 4
# Id   cp   ncp   Name  Z   mult     Volume            Pop             Lap          electrons
  1    1    1      Li   3   --   2.35938909E+01  2.10193567E+00 -1.69131480E+00  2.10190383E+00
  2    2    2      Li   3   --   2.39558854E+01  2.10078790E+00 -3.07919831E+00  2.10132036E+00
  3    3    3      O    8   --   9.15248581E+01  9.27651363E+00 -2.34170153E+00  7.30875505E+00
  4    4    4      O    8   --   1.06836361E+02  9.29454029E+00  3.50728610E-01  7.31486693E+00
  5    5    5      O    8   --   8.67156999E+01  9.29999896E+00 -1.10371677E+00  7.30453212E+00
  6    6    6      O    8   --   1.16555820E+02  9.29782347E+00  1.13552677E+00  7.29682074E+00
  7    7    7      O    8   --   1.03521334E+02  9.44139567E+00  3.11764033E-01  7.29758712E+00
  8    8    8      O    8   --   8.60473971E+01  9.35607837E+00  7.91444451E-01  7.31062801E+00
  9    9    9      O    8   --   9.97775261E+01  9.28577772E+00 -1.62211390E+01  7.26871538E+00
  10   10   10     O    8   --   9.83043885E+01  9.26215066E+00  3.22268381E+00  7.26361108E+00
  11   11   11     O    8   --   8.72483228E+01  9.26713789E+00  1.43890067E+00  7.25121657E+00
  12   12   12     O    8   --   9.26331537E+01  9.22922755E+00  1.57773517E+00  7.25884702E+00
  13   13   13     O    8   --   8.67958912E+01  9.21217612E+00  2.36067506E-01  7.23357603E+00
  14   14   14     O    8   --   9.15329066E+01  9.28900736E+00  5.47148674E-01  7.30920023E+00
  15   15   15     O    8   --   8.88951031E+01  9.23840345E+00  1.61222145E+00  7.24102123E+00
  16   16   16     O    8   --   9.42094486E+01  9.22764894E+00  3.72656570E+00  7.25385761E+00
  17   17   17     O    8   --   8.84223373E+01  9.29746461E+00  2.54072367E+00  7.30857257E+00
  18   18   18     O    8   --   9.98838414E+01  9.21686003E+00 -3.00747134E+01  7.25581993E+00
  19   19   19     O    8   --   9.47004829E+01  9.24516567E+00  2.09897300E+01  7.25391267E+00
  20   20   20     O    8   --   9.18517905E+01  9.28840483E+00  1.85774068E+00  7.30988511E+00
  21   21   21     O    8   --   9.10172622E+01  9.21649882E+00 -4.68538719E-01  7.24956888E+00
  22   22   22     O    8   --   8.30753895E+01  9.31225856E+00  8.34168568E+00  7.23969526E+00
  23   23   23     O    8   --   9.31122229E+01  9.37882658E+00 -5.40379758E-01  7.29848740E+00
  24   24   24     O    8   --   9.36298401E+01  9.27654915E+00  3.75095742E+00  7.23197925E+00
  25   25   25     O    8   --   1.00701153E+02  9.23037146E+00  1.24991454E+00  7.24425642E+00
  26   26   26     O    8   --   8.11543490E+01  9.25324993E+00  1.24878449E+00  7.26046644E+00
  27   27   27     O    8   --   1.00780468E+02  9.27761145E+00 -3.65484660E+00  7.27222697E+00
  28   28   28     O    8   --   9.75146478E+01  9.27951433E+00  2.93475688E-01  7.26264983E+00
  29   29   29     O    8   --   9.08305500E+01  9.30991934E+00  2.98840469E-01  7.31133218E+00
  30   30   30     Rb   37  --   1.61552775E+02  3.47119038E+01 -1.92772158E-01  8.12798603E+00
  31   31   31     Rb   37  --   1.59803837E+02  3.49422373E+01 -4.21827721E-01  8.12679893E+00
  32   32   32     Rb   37  --   1.54890080E+02  3.48430043E+01 -2.06624415E+01  8.14627592E+00
  33   33   33     Ag   47  --   1.30699008E+02  4.54659549E+01  2.32277785E-01  1.83367278E+01
  34   34   34     Ag   47  --   1.31431695E+02  4.46725762E+01 -4.82613651E+00  1.83371440E+01
  35   35   35     Sb   51  --   6.21499143E+01  4.65917237E+01 -9.34593113E-01  1.19910433E+01
  36   36   36     Sb   51  --   6.21363888E+01  4.63288853E+01 -1.40909743E+00  1.19930752E+01
  37   37   37     Sb   51  --   6.26819120E+01  4.62707250E+01  3.74947071E-01  1.19795267E+01
  38   38   38     Sb   51  --   6.22770240E+01  4.68303728E+01 -3.17040256E+00  1.19799204E+01
  39   39   39     Sb   51  --   6.24962095E+01  4.61066801E+01 -1.68268197E-01  1.19811574E+01
  40   40   40     Sb   51  --   6.32083183E+01  5.17255108E+01 -3.45744320E+00  1.20045236E+01
  41   41   41     Sb   51  --   6.26704891E+01  4.62814985E+01 -1.40230865E+00  1.19723263E+01
  42   42   42     Sb   51  --   6.20195694E+01  4.62341235E+01  2.44509300E+00  1.19781973E+01
  43   43   43     Sb   51  --   6.25404618E+01  4.85033274E+01  5.81626984E-01  1.19974986E+01
  44   44   44     Tl   81  --   1.59816873E+02  8.80879945E+01  3.67477409E+00  1.42066885E+01
  45   45   45     Tl   81  --   1.62143445E+02  9.75578280E+01  3.29894816E+01  1.42257992E+01
------------------------------------------------------------------------------------------------
  Sum                            4.20734032E+03  1.05991764E+03 -3.03259640E-11  3.98000001E+02
```

critic2 took 8.0 s, reading the grids included, with 16 threads (AMD EPYC).

Then they were found with those settings in the hybrid HSE06.

```
       N       E                     dE             d eps       ncg     rms          rms(c)
DAV:   1    -0.314203635334E+03   -0.31420E+03   -0.56870E+00  6080   0.162E+01    0.410E+00
DAV:   2    -0.314295405450E+03   -0.91770E-01   -0.72197E-01  6872   0.681E+00    0.545E+00
DAV:   3    -0.314299978545E+03   -0.45731E-02   -0.10005E-01  6000   0.222E+00    0.431E+00
DAV:   4    -0.314301774384E+03   -0.17958E-02   -0.41836E-02  5184   0.141E+00    0.393E+00
DAV:   5    -0.314303274511E+03   -0.15001E-02   -0.18801E-02  4480   0.974E-01    0.304E+00
DAV:   6    -0.314303779623E+03   -0.50511E-03   -0.74122E-03  3480   0.730E-01    0.261E+00
DAV:   7    -0.314303941633E+03   -0.16201E-03   -0.35821E-03  2496   0.620E-01    0.207E+00
DAV:   8    -0.314304051689E+03   -0.11006E-03   -0.24467E-03  2416   0.545E-01    0.174E+00
DAV:   9    -0.314304153958E+03   -0.10227E-03   -0.18753E-03  2400   0.523E-01    0.138E+00
DAV:  10    -0.314304244433E+03   -0.90476E-04   -0.14406E-03  2304   0.487E-01    0.115E+00
DAV:  11    -0.314304329110E+03   -0.84677E-04   -0.11738E-03  2304   0.475E-01    0.907E-01
DAV:  12    -0.314304392074E+03   -0.62963E-04   -0.82856E-04  2232   0.449E-01    0.726E-01
DAV:  13    -0.314304451751E+03   -0.59678E-04   -0.70217E-04  2232   0.437E-01    0.563E-01
DAV:  14    -0.314304494784E+03   -0.43033E-04   -0.47990E-04  2088   0.412E-01
   1 F= -.31430449E+03 E0= -.31430449E+03  d E =-.515507E-52
```

```
* Integrated atomic properties
# Integrable properties 1 to 4
# Id   cp   ncp   Name  Z   mult     Volume            Pop             Lap          electrons
  1    1    1      Li   3   --   2.38964485E+01  2.10490815E+00 -1.87149135E+00  2.10489725E+00
  2    2    2      Li   3   --   2.42878363E+01  2.10358077E+00 -2.96715490E+00  2.10415247E+00
  3    3    3      O    8   --   9.16550582E+01  9.28487978E+00 -2.32042491E+00  7.31646937E+00
  4    4    4      O    8   --   1.07069402E+02  9.30355806E+00  4.00639945E-01  7.32351660E+00
  5    5    5      O    8   --   8.68464581E+01  9.30783837E+00 -1.08330559E+00  7.31179406E+00
  6    6    6      O    8   --   1.16750143E+02  9.30434993E+00  1.19010416E+00  7.30301325E+00
  7    7    7      O    8   --   1.03600464E+02  9.44686544E+00  3.15342659E-01  7.30265554E+00
  8    8    8      O    8   --   8.61516921E+01  9.36215882E+00  6.65721210E-01  7.31630663E+00
  9    9    9      O    8   --   9.98675101E+01  9.29313935E+00 -1.70803986E+01  7.27553413E+00
  10   10   10     O    8   --   9.84524141E+01  9.27137951E+00  4.74153252E+00  7.27216325E+00
  11   11   11     O    8   --   8.75186416E+01  9.27510014E+00  1.31199951E+00  7.25873953E+00
  12   12   12     O    8   --   9.29008344E+01  9.23872874E+00  1.60398771E+00  7.26780738E+00
  13   13   13     O    8   --   8.71535484E+01  9.22497358E+00  3.21711800E-01  7.24568471E+00
  14   14   14     O    8   --   9.15474460E+01  9.29343042E+00  5.48681768E-01  7.31308779E+00
  15   15   15     O    8   --   8.91437641E+01  9.24867534E+00  1.46321984E+00  7.25064689E+00
  16   16   16     O    8   --   9.44222879E+01  9.23534832E+00  3.56916301E+00  7.26098700E+00
  17   17   17     O    8   --   8.85615414E+01  9.30381871E+00  2.65406586E+00  7.31444938E+00
  18   18   18     O    8   --   1.00055793E+02  9.22471865E+00 -3.07730782E+01  7.26316677E+00
  19   19   19     O    8   --   9.49173726E+01  9.25558911E+00  1.94851348E+01  7.26371717E+00
  20   20   20     O    8   --   9.20373039E+01  9.29443392E+00  1.97208693E+00  7.31551880E+00
  21   21   21     O    8   --   9.13506441E+01  9.22809443E+00 -1.49649147E-01  7.26065491E+00
  22   22   22     O    8   --   8.34727223E+01  9.32650155E+00  1.02806582E+01  7.25328016E+00
  23   23   23     O    8   --   9.31774430E+01  9.38555954E+00 -8.30632709E-01  7.30470836E+00
  24   24   24     O    8   --   9.38860278E+01  9.28623440E+00  3.59457981E+00  7.24103462E+00
  25   25   25     O    8   --   1.00945508E+02  9.23764025E+00  1.22137903E+00  7.25099857E+00
  26   26   26     O    8   --   8.13637141E+01  9.26121186E+00  1.24549421E+00  7.26786580E+00
  27   27   27     O    8   --   1.00861095E+02  9.28478424E+00 -3.35299983E+00  7.27883073E+00
  28   28   28     O    8   --   9.76325972E+01  9.28826594E+00 -1.64839676E-01  7.27074435E+00
  29   29   29     O    8   --   9.09880814E+01  9.31611233E+00  3.03106087E-01  7.31704428E+00
  30   30   30     Rb   37  --   1.61818437E+02  3.47089663E+01 -2.41252221E-01  8.12568997E+00
  31   31   31     Rb   37  --   1.60077200E+02  3.49393636E+01 -4.21013811E-01  8.12456460E+00
  32   32   32     Rb   37  --   1.55179254E+02  3.48414765E+01 -2.26330875E+01  8.14534925E+00
  33   33   33     Ag   47  --   1.29557445E+02  4.54498732E+01  3.41442628E-01  1.83207862E+01
  34   34   34     Ag   47  --   1.30244563E+02  4.46561636E+01 -4.85913978E+00  1.83211812E+01
  35   35   35     Sb   51  --   6.18623644E+01  4.65769299E+01 -7.82586246E-01  1.19773909E+01
  36   36   36     Sb   51  --   6.18383348E+01  4.63138814E+01 -1.11353001E+00  1.19790866E+01
  37   37   37     Sb   51  --   6.23609037E+01  4.62562992E+01  2.36644071E-01  1.19660047E+01
  38   38   38     Sb   51  --   6.19561980E+01  4.68153363E+01 -2.80250872E+00  1.19659634E+01
  39   39   39     Sb   51  --   6.22000177E+01  4.60917117E+01 -4.08192758E-01  1.19674507E+01
  40   40   40     Sb   51  --   6.28738219E+01  5.17096413E+01 -3.79413234E+00  1.19896988E+01
  41   41   41     Sb   51  --   6.23566690E+01  4.62670993E+01 -1.41890398E+00  1.19590565E+01
  42   42   42     Sb   51  --   6.16892196E+01  4.62191820E+01  2.41193894E+00  1.19644925E+01
  43   43   43     Sb   51  --   6.22375167E+01  4.84884613E+01  5.48016934E-01  1.19836545E+01
  44   44   44     Tl   81  --   1.59153227E+02  8.80612778E+01  1.76808312E+00  1.41810378E+01
  45   45   45     Tl   81  --   1.61421359E+02  9.75299946E+01  3.68735876E+01  1.41991241E+01
------------------------------------------------------------------------------------------------
  Sum                            4.20734032E+03  1.05991754E+03 -1.24344979E-12  3.98000002E+02
```

The error bar is the root of the sum of the squares of the two changes in each element's mean. It covers the settings and the choice between these two functionals, and not the choice of how to divide space.

| Element | First run (e) | Lighter settings (e) | HSE06 (e) | ± |
| --- | --- | --- | --- | --- |
| Rb | +0.865 | +0.866 | +0.868 | 0.002 |
| Li | +0.899 | +0.898 | +0.895 | 0.003 |
| Tl | +0.782 | +0.784 | +0.810 | 0.026 |
| Ag | +0.663 | +0.663 | +0.679 | 0.016 |
| Sb | +3.012 | +3.014 | +3.027 | 0.014 |
| O | -1.274 | -1.275 | -1.282 | 0.008 |

Hirshfeld's rule divides space otherwise. It shares the density at each point among the atoms in proportion to their free, neutral densities, and usually gives smaller charges. Here it was applied to the smooth valence density of the first run.

```
* Integrated atomic properties
# Integrable properties 1 to 4
# Id   cp   ncp   Name  Z   mult     Volume            Pop             Lap          electrons
  1    1    1      Li   3   --   7.41803006E+01  2.86773144E+00  2.24338376E+00  2.84663659E+00
  2    2    2      Li   3   --   7.74232139E+01  2.86039949E+00  2.22542395E+00  2.83939416E+00
  3    3    3      O    8   --   5.74361685E+01  8.33481613E+00 -2.47282470E+00  6.33789034E+00
  4    4    4      O    8   --   6.09466145E+01  8.32434855E+00 -2.56123263E+00  6.31277129E+00
  5    5    5      O    8   --   5.50930771E+01  8.33226436E+00 -2.52365025E+00  6.33835418E+00
  6    6    6      O    8   --   6.43365988E+01  8.32637414E+00 -2.50530980E+00  6.31218256E+00
  7    7    7      O    8   --   6.12670037E+01  8.35465938E+00 -2.41586446E+00  6.33999472E+00
  8    8    8      O    8   --   5.35657497E+01  8.38215271E+00 -2.50899859E+00  6.33499750E+00
  9    9    9      O    8   --   6.17344583E+01  8.36609533E+00 -2.39405249E+00  6.33476634E+00
  10   10   10     O    8   --   6.15303863E+01  8.31856654E+00 -2.39319788E+00  6.33213580E+00
  11   11   11     O    8   --   5.56698758E+01  8.32533121E+00 -2.41948451E+00  6.31488515E+00
  12   12   12     O    8   --   5.87181108E+01  8.35452215E+00 -2.41044610E+00  6.32262132E+00
  13   13   13     O    8   --   5.51762879E+01  8.28937965E+00 -2.42133651E+00  6.29235928E+00
  14   14   14     O    8   --   5.72484147E+01  8.35371134E+00 -2.49875842E+00  6.34297460E+00
  15   15   15     O    8   --   5.71683194E+01  8.29742935E+00 -2.39667299E+00  6.30159554E+00
  16   16   16     O    8   --   6.03451833E+01  8.32272677E+00 -2.38754740E+00  6.32133553E+00
  17   17   17     O    8   --   5.44376427E+01  8.34991438E+00 -2.51996101E+00  6.33060192E+00
  18   18   18     O    8   --   6.27025146E+01  8.31735495E+00 -2.39766328E+00  6.31396744E+00
  19   19   19     O    8   --   6.02933533E+01  8.33423265E+00 -2.42045397E+00  6.31226324E+00
  20   20   20     O    8   --   5.62527723E+01  8.33678697E+00 -2.50479034E+00  6.33401145E+00
  21   21   21     O    8   --   5.77225659E+01  8.30082434E+00 -2.43175873E+00  6.31066500E+00
  22   22   22     O    8   --   5.38872050E+01  8.29327792E+00 -2.43450783E+00  6.29805735E+00
  23   23   23     O    8   --   5.62162809E+01  8.32932208E+00 -2.51316488E+00  6.32982516E+00
  24   24   24     O    8   --   5.80017760E+01  8.31275137E+00 -2.36476180E+00  6.30155399E+00
  25   25   25     O    8   --   6.16452884E+01  8.32209201E+00 -2.34593816E+00  6.32105684E+00
  26   26   26     O    8   --   5.21969287E+01  8.32713260E+00 -2.47172530E+00  6.31164014E+00
  27   27   27     O    8   --   6.19189224E+01  8.37259470E+00 -2.39658639E+00  6.33590543E+00
  28   28   28     O    8   --   6.10668231E+01  8.32342148E+00 -2.39307166E+00  6.33038981E+00
  29   29   29     O    8   --   5.55811517E+01  8.34284696E+00 -2.50915216E+00  6.33349902E+00
  30   30   30     Rb   37  --   2.06223817E+02  3.66145632E+01  2.12936082E+00  8.71198555E+00
  31   31   31     Rb   37  --   2.04697297E+02  3.54038444E+01  2.21217917E+00  8.72693267E+00
  32   32   32     Rb   37  --   1.93773785E+02  4.41182688E+01  2.04230494E+00  8.70497716E+00
  33   33   33     Ag   47  --   1.42859671E+02  4.50660433E+01  8.32591002E-01  1.86671721E+01
  34   34   34     Ag   47  --   1.43972552E+02  4.78721241E+01  8.54738532E-01  1.86697676E+01
  35   35   35     Sb   51  --   1.33229988E+02  5.05576340E+01  5.58383042E+00  1.43189929E+01
  36   36   36     Sb   51  --   1.32550243E+02  5.05996418E+01  5.58532612E+00  1.43212841E+01
  37   37   37     Sb   51  --   1.39027511E+02  4.86445034E+01  5.64812110E+00  1.43056414E+01
  38   38   38     Sb   51  --   1.35789591E+02  5.02606978E+01  5.69681398E+00  1.43268606E+01
  39   39   39     Sb   51  --   1.37200575E+02  4.91336872E+01  5.59060626E+00  1.43061141E+01
  40   40   40     Sb   51  --   1.34025485E+02  4.87520487E+01  5.51683158E+00  1.43087248E+01
  41   41   41     Sb   51  --   1.39883941E+02  4.87846331E+01  5.62047703E+00  1.42993967E+01
  42   42   42     Sb   51  --   1.34957255E+02  4.89133769E+01  5.70486856E+00  1.43289259E+01
  43   43   43     Sb   51  --   1.34286148E+02  4.97302375E+01  5.60372290E+00  1.43218413E+01
  44   44   44     Tl   81  --   1.84994472E+02  7.97244320E+01  1.53481152E+00  1.46529261E+01
  45   45   45     Tl   81  --   1.86105003E+02  7.84225135E+01  1.38752060E+00  1.46401268E+01
------------------------------------------------------------------------------------------------
  Sum                            4.20734032E+03  1.04327131E+03 -1.15377108E-09  3.98000001E+02
```

critic2 took 37.4 s, reading the grids included, with 16 threads (AMD EPYC).

| Element | Valence | Mean N | Hirshfeld charge (e) | Bader charge (e) |
| --- | --- | --- | --- | --- |
| Rb | 9 | 8.715 | +0.285 | +0.865 |
| Li | 3 | 2.843 | +0.157 | +0.899 |
| Tl | 15 | 14.646 | +0.353 | +0.782 |
| Ag | 19 | 18.669 | +0.332 | +0.663 |
| Sb | 15 | 14.315 | +0.685 | +3.012 |
| O | 6 | 6.322 | -0.322 | -1.274 |

The nominal charges are oxidation states that were assumed with the composition, and not calculated, so they need not be this structure's. Against them the mean Bader charges are Rb +0.87 for +1 (87%), Li +0.90 for +1 (90%), Tl +0.78 for +1 (78%), Ag +0.66 for +1 (66%), Sb +3.01 for +5 (60%) and O -1.27 for -2 (64%).

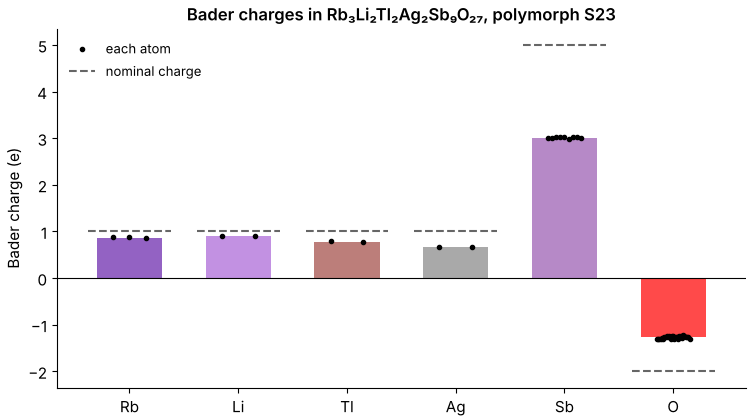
The Bader charge of each atom (dots) and each element's mean (bars), with the assumed nominal charges (dashed).

Neighbours are pairs with no third atom in the sphere that they span, and within 1.2 times either atom's nearest distance, with each distance scaled by the two covalent radii. A contact with under a fifth of the density of the densest one between the same elements is left out, as is one whose line dips twice. Along each pair's straight line the density of all electrons was interpolated, and its least value found. That lies close to the bond critical point of an unbent bond. It is low where closed shells touch, and higher where electrons are shared. Its place divides the distance into two radii.

| Pair | Distance (Å) | In the cell | Least density (e/Å³) | First radius (Å) | Second radius (Å) |
| --- | --- | --- | --- | --- | --- |
| Sb8–O21 | 1.936 | 1 | 0.891 | 1.01 | 0.93 |
| Sb5–O12 | 1.944 | 1 | 0.878 | 1.01 | 0.93 |
| Sb4–O12 | 1.957 | 1 | 0.852 | 1.00 | 0.96 |
| Sb7–O21 | 1.957 | 1 | 0.842 | 1.02 | 0.94 |
| Sb3–O9 | 1.962 | 1 | 0.869 | 1.02 | 0.94 |
| Sb2–O3 | 1.967 | 1 | 0.833 | 1.02 | 0.94 |
| Sb4–O9 | 1.967 | 1 | 0.863 | 1.00 | 0.96 |
| Sb8–O24 | 1.972 | 1 | 0.847 | 1.01 | 0.97 |
| Sb9–O24 | 1.980 | 1 | 0.826 | 1.03 | 0.95 |
| Sb9–O23 | 1.982 | 1 | 0.857 | 1.01 | 0.97 |
| Sb1–O3 | 1.984 | 1 | 0.791 | 1.03 | 0.95 |
| Sb2–O6 | 1.985 | 1 | 0.833 | 1.01 | 0.97 |
| Sb2–O16 | 1.986 | 1 | 0.849 | 1.01 | 0.97 |
| Sb3–O23 | 1.989 | 1 | 0.847 | 1.01 | 0.97 |
| Sb8–O25 | 1.989 | 1 | 0.842 | 1.01 | 0.97 |
| Sb8–O7 | 1.996 | 1 | 0.832 | 1.02 | 0.98 |
| Sb1–O17 | 1.998 | 1 | 0.827 | 1.02 | 0.98 |
| Sb5–O15 | 1.998 | 1 | 0.805 | 1.02 | 0.98 |
| Sb7–O18 | 2.000 | 1 | 0.799 | 1.02 | 0.98 |
| Sb1–O27 | 2.001 | 1 | 0.801 | 1.02 | 0.98 |
| Sb5–O16 | 2.001 | 1 | 0.822 | 1.02 | 0.98 |
| Sb6–O14 | 2.001 | 1 | 0.830 | 1.02 | 0.98 |
| Sb6–O18 | 2.002 | 1 | 0.800 | 1.02 | 0.98 |
| Sb9–O14 | 2.002 | 1 | 0.823 | 1.02 | 0.98 |
| Sb6–O19 | 2.003 | 1 | 0.823 | 1.02 | 0.98 |
| Sb1–O26 | 2.004 | 1 | 0.817 | 1.02 | 0.98 |
| Sb3–O10 | 2.005 | 1 | 0.813 | 1.02 | 0.98 |
| Sb4–O8 | 2.006 | 1 | 0.814 | 1.02 | 0.98 |
| Sb6–O5 | 2.006 | 1 | 0.810 | 1.02 | 0.98 |
| Sb7–O22 | 2.008 | 1 | 0.814 | 1.02 | 0.98 |
| Sb9–O27 | 2.008 | 1 | 0.780 | 1.02 | 0.98 |
| Sb2–O7 | 2.009 | 1 | 0.809 | 1.02 | 0.98 |
| Sb9–O10 | 2.009 | 1 | 0.808 | 1.02 | 0.98 |
| Sb4–O26 | 2.010 | 1 | 0.802 | 1.03 | 0.98 |
| Sb7–O17 | 2.010 | 1 | 0.804 | 1.03 | 0.98 |
| Sb3–O19 | 2.011 | 1 | 0.804 | 1.03 | 0.99 |
| Sb6–O15 | 2.012 | 1 | 0.776 | 1.03 | 0.99 |
| Sb5–O25 | 2.014 | 1 | 0.794 | 1.03 | 0.99 |
| Sb6–O1 | 2.018 | 1 | 0.787 | 1.03 | 0.99 |
| Sb3–O5 | 2.019 | 1 | 0.789 | 1.03 | 0.99 |
| Sb1–O13 | 2.020 | 1 | 0.787 | 1.03 | 0.99 |
| Sb7–O8 | 2.020 | 1 | 0.790 | 1.03 | 0.99 |
| Sb3–O6 | 2.026 | 1 | 0.743 | 1.03 | 0.99 |
| Sb5–O11 | 2.030 | 1 | 0.773 | 1.04 | 0.99 |
| Sb4–O22 | 2.032 | 1 | 0.763 | 1.04 | 1.00 |
| Sb2–O20 | 2.033 | 1 | 0.768 | 1.04 | 1.00 |
| Sb1–O4 | 2.036 | 1 | 0.769 | 1.04 | 1.00 |
| Sb7–O4 | 2.037 | 1 | 0.760 | 1.04 | 1.00 |
| Sb9–O1 | 2.040 | 1 | 0.753 | 1.04 | 1.00 |
| Sb4–O13 | 2.046 | 1 | 0.743 | 1.04 | 1.00 |
| Sb8–O11 | 2.050 | 1 | 0.743 | 1.05 | 1.00 |
| Sb8–O20 | 2.054 | 1 | 0.734 | 1.05 | 1.01 |
| Sb5–O2 | 2.058 | 1 | 0.728 | 1.05 | 1.01 |
| Sb2–O2 | 2.065 | 1 | 0.718 | 1.05 | 1.01 |
| Ag2–O22 | 2.238 | 1 | 0.425 | 1.16 | 1.07 |
| Ag1–O13 | 2.258 | 1 | 0.409 | 1.17 | 1.08 |
| Ag1–O11 | 2.295 | 1 | 0.377 | 1.19 | 1.10 |
| Ag2–O20 | 2.344 | 1 | 0.338 | 1.22 | 1.13 |
| Tl1–Tl2 | 3.005 | 1 | 0.200 | 1.50 | 1.50 |
| Ag1–Ag2 | 2.881 | 1 | 0.188 | 1.44 | 1.44 |
| Li2–O6 | 1.943 | 1 | 0.206 | 0.72 | 1.22 |
| Li2–O5 | 1.949 | 1 | 0.206 | 0.72 | 1.23 |
| Li1–O1 | 1.961 | 1 | 0.199 | 0.73 | 1.24 |
| Li1–O27 | 1.966 | 1 | 0.193 | 0.73 | 1.24 |
| Li2–O15 | 1.967 | 1 | 0.193 | 0.73 | 1.24 |
| Li1–O18 | 1.975 | 1 | 0.189 | 0.73 | 1.24 |
| Li1–O2 | 2.245 | 1 | 0.090 | 0.83 | 1.41 |
| Rb2–O23 | 2.684 | 1 | 0.157 | 1.42 | 1.26 |
| Rb1–O5 | 2.703 | 1 | 0.152 | 1.43 | 1.27 |
| Rb2–O22 | 2.794 | 1 | 0.126 | 1.48 | 1.31 |
| Rb1–O7 | 2.828 | 1 | 0.121 | 1.50 | 1.33 |
| Rb2–O25 | 2.828 | 1 | 0.121 | 1.50 | 1.33 |
| Rb3–O1 | 2.835 | 1 | 0.117 | 1.50 | 1.33 |
| Rb3–O25 | 2.855 | 1 | 0.113 | 1.51 | 1.34 |
| Rb3–O26 | 2.867 | 1 | 0.113 | 1.52 | 1.35 |
| Rb3–O7 | 2.875 | 1 | 0.108 | 1.52 | 1.35 |
| Rb1–O4 | 2.909 | 1 | 0.102 | 1.54 | 1.37 |
| Rb3–O10 | 2.917 | 1 | 0.099 | 1.55 | 1.37 |
| Rb2–O14 | 2.919 | 1 | 0.097 | 1.55 | 1.37 |
| Rb1–O14 | 2.932 | 1 | 0.094 | 1.55 | 1.38 |
| Rb3–O12 | 2.958 | 1 | 0.099 | 1.54 | 1.42 |
| Rb3–O8 | 2.973 | 1 | 0.091 | 1.58 | 1.40 |
| Rb1–O8 | 2.981 | 1 | 0.085 | 1.58 | 1.40 |
| Rb2–O13 | 3.010 | 1 | 0.081 | 1.60 | 1.41 |
| Rb2–O26 | 3.026 | 1 | 0.077 | 1.60 | 1.42 |
| Rb1–O13 | 3.072 | 1 | 0.072 | 1.63 | 1.44 |
| Rb2–O16 | 3.073 | 1 | 0.073 | 1.63 | 1.44 |
| Rb1–O16 | 3.080 | 1 | 0.073 | 1.63 | 1.45 |
| Rb1–O3 | 3.155 | 1 | 0.068 | 1.64 | 1.51 |
| Rb1–O17 | 3.252 | 1 | 0.049 | 1.69 | 1.56 |
| Rb2–O17 | 3.288 | 1 | 0.046 | 1.71 | 1.58 |
| Rb3–Tl1 | 3.118 | 1 | 0.126 | 1.53 | 1.59 |
| Rb3–Tl2 | 3.165 | 1 | 0.118 | 1.55 | 1.61 |
| Rb2–Tl2 | 3.524 | 1 | 0.060 | 1.69 | 1.83 |
| Rb1–Tl1 | 3.575 | 1 | 0.055 | 1.72 | 1.86 |
| Rb3–Sb4 | 3.484 | 1 | 0.063 | 1.71 | 1.78 |
| Rb1–Rb2 | 3.457 | 1 | 0.044 | 1.73 | 1.73 |
| Rb2–Rb3 | 3.961 | 1 | 0.020 | 1.98 | 1.98 |
| Li1–Li2 | 2.597 | 1 | 0.020 | 1.32 | 1.27 |

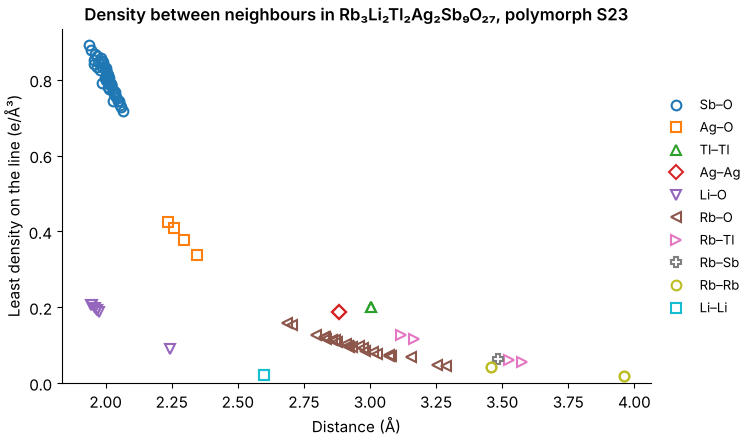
The least electron density on the straight line between each pair of neighbours, against their distance.

This is the density in e/Å³ along the densest contact of each pair of elements, against the share of the way from the first atom to the second.

| Share | Sb–O, 1.94 Å | Ag–O, 2.24 Å | Tl–Tl, 3.01 Å | Ag–Ag, 2.88 Å | Li–O, 1.95 Å | Rb–O, 2.68 Å | Rb–Tl, 3.12 Å | Rb–Sb, 3.48 Å | Rb–Rb, 3.46 Å | Li–Li, 2.60 Å |
| --- | --- | --- | --- | --- | --- | --- | --- | --- | --- | --- |
| 0.15 | 38.8 | 22.6 | 18.1 | 14.7 | 4.06 | 12.8 | 6.34 | 4.19 | 4.28 | 1.59 |
| 0.20 | 25.5 | 14.4 | 7.33 | 7.25 | 1.56 | 3.85 | 2.65 | 2.05 | 2.09 | 0.476 |
| 0.25 | 14.2 | 8.14 | 2.89 | 3.02 | 0.653 | 2.23 | 1.54 | 1.06 | 1.1 | 0.151 |
| 0.30 | 6.79 | 4.03 | 1.25 | 1.29 | 0.318 | 1.37 | 0.834 | 0.503 | 0.531 | 0.0571 |
| 0.35 | 3.2 | 1.95 | 0.614 | 0.609 | 0.214 | 0.789 | 0.431 | 0.23 | 0.242 | 0.0308 |
| 0.40 | 1.67 | 0.996 | 0.348 | 0.33 | 0.216 | 0.439 | 0.229 | 0.113 | 0.112 | 0.0231 |
| 0.45 | 1.07 | 0.582 | 0.234 | 0.219 | 0.279 | 0.252 | 0.143 | 0.0697 | 0.0578 | 0.0209 |
| 0.50 | 0.9 | 0.436 | 0.2 | 0.188 | 0.395 | 0.17 | 0.127 | 0.0635 | 0.0436 | 0.0203 |
| 0.55 | 0.939 | 0.446 | 0.228 | 0.219 | 0.585 | 0.162 | 0.165 | 0.079 | 0.058 | 0.0205 |
| 0.60 | 1.17 | 0.58 | 0.338 | 0.33 | 0.894 | 0.223 | 0.271 | 0.115 | 0.112 | 0.0223 |
| 0.65 | 1.57 | 0.875 | 0.603 | 0.609 | 1.4 | 0.374 | 0.506 | 0.186 | 0.243 | 0.0299 |
| 0.70 | 2.21 | 1.42 | 1.24 | 1.29 | 2.18 | 0.689 | 1.05 | 0.339 | 0.531 | 0.0563 |
| 0.75 | 3.17 | 2.35 | 2.9 | 3.02 | 3.37 | 1.33 | 2.46 | 0.811 | 1.1 | 0.15 |
| 0.80 | 4.48 | 3.86 | 7.34 | 7.26 | 5.05 | 2.53 | 6.38 | 2.69 | 2.09 | 0.477 |
| 0.85 | 6.11 | 5.94 | 18.1 | 14.7 | 7.17 | 4.58 | 16.3 | 10.6 | 4.29 | 1.59 |

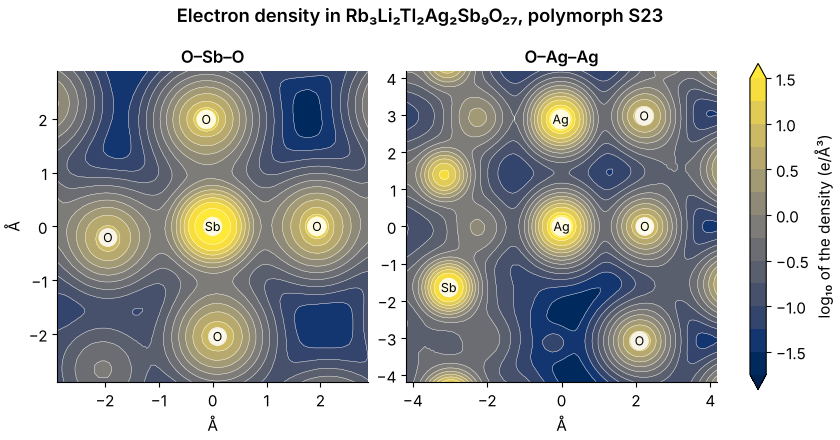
The density of all electrons in planes through O–Sb–O and O–Ag–Ag, with contours a quarter of a decade apart. Atoms within 0.35 Å of a plane are labelled.

The electron localisation function, ELF, is near 1 where electrons pair, 0.5 in a uniform gas, and near 0 between closed shells. It was found from the smooth valence orbitals on a grid of 50×56×60 points, so it is only qualitative near a nucleus, and means nothing inside the cores. These are its values along the same lines.

| Share | Sb–O | Ag–O | Tl–Tl | Ag–Ag | Li–O | Rb–O | Rb–Tl | Rb–Sb | Rb–Rb | Li–Li |
| --- | --- | --- | --- | --- | --- | --- | --- | --- | --- | --- |
| 0.25 | 0.04 | 0.61 | 0.23 | 0.54 | 0.50 | 0.89 | 0.89 | 0.88 | 0.88 | 0.34 |
| 0.30 | 0.11 | 0.55 | 0.36 | 0.42 | 0.04 | 0.89 | 0.85 | 0.79 | 0.83 | 0.00 |
| 0.35 | 0.20 | 0.42 | 0.40 | 0.30 | 0.00 | 0.83 | 0.70 | 0.48 | 0.68 | 0.01 |
| 0.40 | 0.26 | 0.25 | 0.32 | 0.20 | 0.09 | 0.64 | 0.35 | 0.12 | 0.29 | 0.01 |
| 0.45 | 0.30 | 0.13 | 0.21 | 0.13 | 0.31 | 0.26 | 0.09 | 0.03 | 0.04 | 0.01 |
| 0.50 | 0.35 | 0.09 | 0.16 | 0.10 | 0.61 | 0.07 | 0.07 | 0.02 | 0.01 | 0.01 |
| 0.55 | 0.48 | 0.18 | 0.18 | 0.12 | 0.79 | 0.06 | 0.17 | 0.04 | 0.04 | 0.01 |
| 0.60 | 0.64 | 0.46 | 0.29 | 0.20 | 0.85 | 0.21 | 0.32 | 0.09 | 0.30 | 0.00 |
| 0.65 | 0.75 | 0.72 | 0.39 | 0.30 | 0.88 | 0.56 | 0.41 | 0.13 | 0.68 | 0.01 |
| 0.70 | 0.78 | 0.85 | 0.36 | 0.42 | 0.88 | 0.78 | 0.40 | 0.20 | 0.83 | 0.00 |
| 0.75 | 0.76 | 0.86 | 0.23 | 0.54 | 0.86 | 0.85 | 0.26 | 0.27 | 0.88 | 0.27 |

| Pair | Mean ELF where the density is least |
| --- | --- |
| Sb–O | 0.40 |
| Ag–O | 0.10 |
| Tl–Tl | 0.16 |
| Ag–Ag | 0.10 |
| Li–O | 0.02 |
| Rb–O | 0.03 |
| Rb–Tl | 0.04 |
| Rb–Sb | 0.02 |
| Rb–Rb | 0.01 |
| Li–Li | 0.01 |

Its maxima above 0.6 that lie over 0.45 Å from every nucleus mark bonding pairs, lone pairs, or the closed outer shell of an anion or a cation. One this close to a heavy atom can lie inside its core. In a void with almost no density the function is unreliable. Those over 0.5 Å beyond the nearest atom's covalent radius aren't listed. This is the highest beside each site.

| Nearest site | ELF | Fractional position | Distance (Å) | Next nearest | Its distance (Å) |
| --- | --- | --- | --- | --- | --- |
| Rb2 | 0.90 | 0.520 0.268 0.033 | 0.77 | O23 | 2.44 |
| Rb3 | 0.90 | 0.700 0.321 0.333 | 0.77 | O25 | 2.38 |
| Rb1 | 0.90 | 0.540 0.714 0.033 | 0.78 | O5 | 2.41 |
| O22 | 0.89 | 0.260 0.429 0.967 | 0.61 | Rb2 | 2.28 |
| O13 | 0.89 | 0.260 0.107 0.967 | 0.59 | Sb1 | 2.31 |
| O5 | 0.89 | 0.620 0.696 0.850 | 0.61 | Rb1 | 2.26 |
| O4 | 0.89 | 0.260 0.768 0.950 | 0.62 | Sb7 | 2.23 |
| O23 | 0.89 | 0.620 0.357 0.850 | 0.58 | Sb3 | 2.29 |
| O17 | 0.89 | 0.820 0.911 0.983 | 0.62 | Sb1 | 2.23 |
| O8 | 0.89 | 0.800 0.589 0.000 | 0.64 | Sb7 | 2.33 |
| O16 | 0.89 | 0.520 0.893 0.333 | 0.63 | Sb2 | 2.22 |
| O26 | 0.89 | 0.820 0.232 0.983 | 0.60 | Sb1 | 2.16 |
| O14 | 0.89 | 0.640 0.018 0.850 | 0.63 | Sb9 | 2.28 |
| O1 | 0.89 | 0.720 0.107 0.483 | 0.62 | Sb6 | 2.29 |
| O25 | 0.89 | 0.520 0.214 0.333 | 0.61 | Sb5 | 2.24 |
| O7 | 0.89 | 0.440 0.625 0.233 | 0.58 | Sb8 | 2.19 |
| O10 | 0.88 | 0.840 0.375 0.550 | 0.63 | Sb9 | 2.25 |
| O11 | 0.88 | 0.080 0.357 0.400 | 0.59 | Tl1 | 2.16 |
| O2 | 0.88 | 0.080 0.018 0.417 | 0.60 | Li1 | 2.23 |
| O19 | 0.88 | 0.840 0.714 0.550 | 0.65 | Sb6 | 2.28 |
| O6 | 0.88 | 0.400 0.732 0.600 | 0.61 | Li2 | 1.34 |
| O27 | 0.88 | 0.960 0.054 0.733 | 0.66 | Li1 | 1.32 |
| O18 | 0.88 | 0.960 0.839 0.733 | 0.65 | Li1 | 1.33 |
| O15 | 0.88 | 0.420 0.946 0.583 | 0.58 | Li2 | 1.46 |
| O24 | 0.88 | 0.420 0.286 0.567 | 0.58 | Sb8 | 2.10 |
| O9 | 0.88 | 0.940 0.500 0.767 | 0.54 | Sb4 | 2.08 |
| O20 | 0.88 | 0.080 0.679 0.400 | 0.63 | Tl2 | 2.28 |
| O3 | 0.87 | 0.140 0.839 0.183 | 0.59 | Sb1 | 2.08 |
| O12 | 0.87 | 0.100 0.304 0.200 | 0.63 | Sb5 | 2.08 |
| O21 | 0.87 | 0.140 0.643 0.167 | 0.59 | Sb7 | 1.95 |
| Ag2 | 0.63 | 0.260 0.571 0.667 | 0.51 | O6 | 2.06 |
| Ag1 | 0.63 | 0.240 0.179 0.667 | 0.52 | O15 | 2.15 |

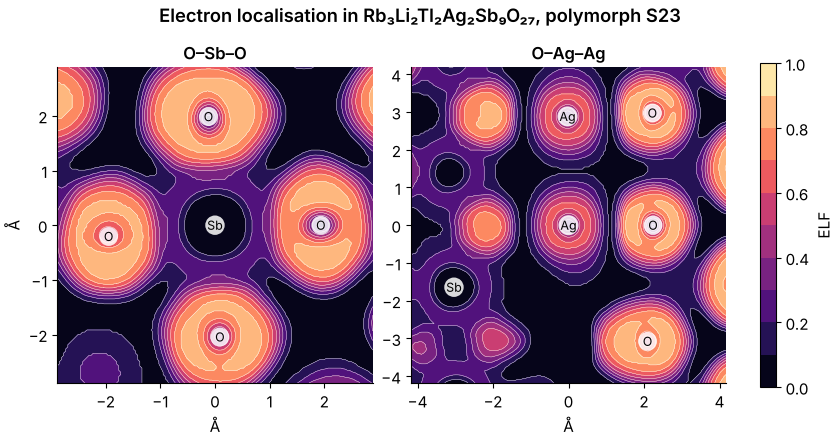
The electron localisation function of the valence electrons in planes through O–Sb–O and O–Ag–Ag. Atoms within 0.35 Å of a plane are labelled, and values inside their cores mean nothing. Any specks or ragged edges where the density is low are numerical noise.

VASP averages an electron's electrostatic energy in the smooth density over a small sphere round each nucleus. Between atoms of one element, a lower energy tends to bind the core electrons more tightly. It isn't a core level, which also feels exchange and correlation, and the true shape of the atom's own shells inside its sphere. So calculated core levels can split by more or less. These are VASP's values in eV, with the atoms in order of atomic number.

```
 average (electrostatic) potential at core
       1 -39.9022       2 -39.9733       3-119.6721       4-119.6519       5-118.9265
       6-119.5123       7-119.5153       8-119.3362       9-119.5757      10-119.3664
      11-119.1642      12-119.4023      13-119.8327      14-118.9117      15-119.7723
      16-119.3871      17-119.3675      18-119.5832      19-119.4555      20-119.2510
      21-119.4627      22-119.8516      23-118.9767      24-119.7439      25-119.3606
      26-119.2847      27-119.5479      28-119.4220      29-119.2342      30 -55.6295
      31 -55.5714      32 -55.9928      33 -93.0625      34 -93.0921      35 -88.7051
      36 -88.8094      37 -88.6256      38 -88.6765      39 -88.7849      40 -88.7504
      41 -88.6853      42 -88.7708      43 -88.6553      44 -53.8901      45 -53.9470
```

| Site | Energy at the core (eV) | Below the element's mean (eV) | Madelung potential of the Bader charges (V) | Of the nominal charges (V) |
| --- | --- | --- | --- | --- |
| Rb1 | -55.630 | -0.10 | -9.02 | -12.69 |
| Rb2 | -55.571 | -0.16 | -9.23 | -12.99 |
| Rb3 | -55.993 | +0.26 | -8.54 | -12.02 |
| Li1 | -39.902 | -0.04 | -11.89 | -15.74 |
| Li2 | -39.973 | +0.04 | -11.70 | -15.52 |
| Tl1 | -53.890 | -0.03 | -8.67 | -12.83 |
| Tl2 | -53.947 | +0.03 | -8.10 | -12.10 |
| Ag1 | -93.062 | -0.01 | -9.29 | -14.33 |
| Ag2 | -93.092 | +0.01 | -9.35 | -14.42 |
| Sb1 | -88.705 | -0.01 | -30.24 | -48.80 |
| Sb2 | -88.809 | +0.09 | -30.27 | -48.76 |
| Sb3 | -88.626 | -0.09 | -30.47 | -49.00 |
| Sb4 | -88.677 | -0.04 | -30.53 | -49.22 |
| Sb5 | -88.785 | +0.07 | -30.48 | -48.92 |
| Sb6 | -88.750 | +0.03 | -29.81 | -48.28 |
| Sb7 | -88.685 | -0.03 | -30.64 | -49.20 |
| Sb8 | -88.771 | +0.05 | -30.75 | -49.42 |
| Sb9 | -88.655 | -0.06 | -30.10 | -48.62 |
| O1 | -119.672 | +0.24 | +16.83 | +26.25 |
| O2 | -119.652 | +0.22 | +16.00 | +24.65 |
| O3 | -118.927 | -0.50 | +16.25 | +26.48 |
| O4 | -119.512 | +0.08 | +15.88 | +24.77 |
| O5 | -119.515 | +0.09 | +16.56 | +25.89 |
| O6 | -119.336 | -0.09 | +17.11 | +27.09 |
| O7 | -119.576 | +0.15 | +16.08 | +25.99 |
| O8 | -119.366 | -0.06 | +15.61 | +25.21 |
| O9 | -119.164 | -0.26 | +15.82 | +26.70 |
| O10 | -119.402 | -0.03 | +15.32 | +25.16 |
| O11 | -119.833 | +0.40 | +14.55 | +24.16 |
| O12 | -118.912 | -0.52 | +16.48 | +26.69 |
| O13 | -119.772 | +0.34 | +15.26 | +25.03 |
| O14 | -119.387 | -0.04 | +15.59 | +25.55 |
| O15 | -119.368 | -0.06 | +17.11 | +27.17 |
| O16 | -119.583 | +0.15 | +16.11 | +26.27 |
| O17 | -119.456 | +0.03 | +15.79 | +25.64 |
| O18 | -119.251 | -0.18 | +17.04 | +27.01 |
| O19 | -119.463 | +0.03 | +15.39 | +25.42 |
| O20 | -119.852 | +0.42 | +14.66 | +24.29 |
| O21 | -118.977 | -0.45 | +16.25 | +26.55 |
| O22 | -119.744 | +0.32 | +15.05 | +24.92 |
| O23 | -119.361 | -0.07 | +15.31 | +25.40 |
| O24 | -119.285 | -0.14 | +15.97 | +26.86 |
| O25 | -119.548 | +0.12 | +16.11 | +26.00 |
| O26 | -119.422 | -0.01 | +15.77 | +25.58 |
| O27 | -119.234 | -0.19 | +17.07 | +27.06 |

The Madelung potentials are Ewald sums over point charges at the other nuclei. A higher one binds electrons more tightly, but it leaves out the atom's own charge and the shapes of its neighbours, so it need not follow small shifts. Their energy, E = ½ Σ qV, is -16.02 eV per atom with the Bader charges and -41.33 with the nominal ones.

## Thermal conductivity of the lattice of polymorph S23

The phonons here are calculated in the learned interatomic potential that was used for the structure search.

Phonons carry heat in two ways. Each mode travels as a particle until it is scattered, which gives κ = Σ c·v·v·τ/V from its heat capacity c, group velocity v and lifetime τ. Where branches lie closer together than their widths, heat also passes between them like a wave. That second part, the coherence, comes from the terms of the Green–Kubo formula that join two different branches at one wave vector, each weighted by a Lorentzian of their difference in frequency with the sum of their widths. It is negligible in simple crystals, but its share grows with temperature, and it can dominate in large or soft cells. Both need the modes' widths, and so the cubic part of the energy.

### Polymorph S23

The structure (45 atoms in the primitive cell) is at rest in the potential, and its harmonic constants come from a supercell of 2970 atoms.

#### How anharmonic it is

Six supercells were drawn at each temperature from the harmonic phonons' own distribution of displacements, with zero-point motion and without modes under 0.3 THz. The measure is the rms of the force that the harmonic constants miss, over the rms of the whole force. The test's supercell is smaller than the phonons', and has harmonic constants of its own. Perturbation theory is taken here to be rough where that passes 0.4.

| T (K) | All atoms | Li | O | Rb | Ag | Sb | Tl |
| --- | --- | --- | --- | --- | --- | --- | --- |
| 100 | 0.181 | 0.341 | 0.167 | 0.167 | 0.370 | 0.188 | 0.215 |
| 300 | 0.259 | 0.410 | 0.226 | 0.273 | 0.794 | 0.226 | 0.395 |
| 600 | 0.400 | 0.536 | 0.359 | 0.378 | 0.894 | 0.287 | 0.477 |

#### Third-order force constants

Each atom of the primitive cell was moved by ±0.03 Å along each axis, together with each atom within 5.25 Å of it, in a supercell of 180 atoms. That took 74,124 supercells. From the force F on a third atom, Φ = −[F(+,+) − F(+,−) − F(−,+) + F(−,−)]/(4h²), where h is the step. The constants were kept for the 45,969 ordered sets of three atoms, the first in the primitive cell, that all lie within that range of one another. They should not depend on the order of the three, and averaging over the orders changed them by 0.65%. They should also sum to zero over any one atom, since moving the whole crystal costs nothing. The cut-off breaks that rule slightly, and restoring it changed them by 0.81%.

#### Widths

A mode decays into two others, or merges with one, at a rate given by the golden rule, and its width is that rate over 2π. The sum runs over a mesh of 100 wave vectors, of which 51 are distinct, with tetrahedra for the conservation of energy. Natural isotopes add a width that doesn't depend on temperature. Widths here are full widths in THz, and a lifetime is τ = 1/(2π × width). These are the optical modes at Γ. The rule fails for a mode that is wider than its frequency, and overstates the isotopes' width in a flat branch. No separate long-range electric term is added to the phonons, so the splitting of longitudinal from transverse optical modes is missing at Γ and rough near it.

| Mode | THz | Width at 100 K | 300 K | 600 K | From isotopes | Lifetime at 300 K (ps) |
| --- | --- | --- | --- | --- | --- | --- |
| 4 | 0.52 | 0.1440 | 0.4396 | overdamped | 0.0001 | 0.362 |
| 5 | 0.85 | 0.0091 | 0.0298 | 0.0606 | 0.0000 | 5.33 |
| 6 | 1.15 | 1.0474 | overdamped | overdamped | 0.0004 | overdamped |
| 7 | 1.19 | 0.0252 | 0.0830 | 0.1684 | 0.0001 | 1.92 |
| 8 | 1.27 | 0.0299 | 0.0948 | 0.1914 | 0.0001 | 1.68 |
| 9 | 1.48 | 0.0182 | 0.0592 | 0.1202 | 0.0002 | 2.68 |
| 10 | 1.67 | 0.1343 | 0.4147 | 0.8337 | 0.0001 | 0.384 |
| 11 | 1.77 | 0.0265 | 0.0855 | 0.1731 | 0.0002 | 1.86 |
| 12 | 1.92 | 0.0290 | 0.0951 | 0.1940 | 0.0002 | 1.67 |
| 13 | 1.98 | 0.0346 | 0.1088 | 0.2200 | 0.0002 | 1.46 |
| 14 | 2.41 | 0.0725 | 0.2302 | 0.4664 | 0.0002 | 0.691 |
| 15 | 2.55 | 0.0262 | 0.0827 | 0.1671 | 0.0017 | 1.89 |
| 16 | 2.59 | 0.0122 | 0.0408 | 0.0839 | 0.0012 | 3.78 |
| 17 | 2.63 | 0.0117 | 0.0428 | 0.0895 | 0.0002 | 3.70 |
| 18 | 2.69 | 0.0214 | 0.0728 | 0.1491 | 0.0005 | 2.17 |
| 19 | 2.71 | 0.0174 | 0.0572 | 0.1169 | 0.0006 | 2.75 |
| 20 | 2.86 | 0.0169 | 0.0569 | 0.1159 | 0.0024 | 2.69 |
| 21 | 3.17 | 0.0258 | 0.0848 | 0.1727 | 0.0002 | 1.87 |
| 22 | 3.24 | 0.0185 | 0.0617 | 0.1270 | 0.0007 | 2.55 |
| 23 | 3.33 | 0.0437 | 0.1469 | 0.3004 | 0.0004 | 1.08 |
| 24 | 3.44 | 0.0612 | 0.1994 | 0.4047 | 0.0004 | 0.796 |
| 25 | 3.52 | 0.0393 | 0.1289 | 0.2627 | 0.0003 | 1.23 |
| 26 | 3.65 | 0.0237 | 0.0813 | 0.1679 | 0.0003 | 1.95 |
| 27 | 3.84 | 0.0356 | 0.1183 | 0.2428 | 0.0004 | 1.34 |
| 28 | 3.96 | 0.0230 | 0.0792 | 0.1647 | 0.0004 | 2.00 |
| 29 | 4.06 | 0.0362 | 0.1188 | 0.2429 | 0.0005 | 1.33 |
| 30 | 4.08 | 0.0194 | 0.0661 | 0.1370 | 0.0003 | 2.40 |
| 31 | 4.18 | 0.0412 | 0.1355 | 0.2776 | 0.0005 | 1.17 |
| 32 | 4.33 | 0.0397 | 0.1300 | 0.2660 | 0.0007 | 1.22 |
| 33 | 4.47 | 0.0240 | 0.0726 | 0.1468 | 0.0067 | 2.01 |
| 34 | 4.70 | 0.0541 | 0.1823 | 0.3750 | 0.0008 | 0.869 |
| 35 | 4.80 | 0.0239 | 0.0884 | 0.1889 | 0.0004 | 1.79 |
| 36 | 4.93 | 0.0362 | 0.1330 | 0.2803 | 0.0008 | 1.19 |
| 37 | 5.08 | 0.0327 | 0.1114 | 0.2314 | 0.0016 | 1.41 |
| 38 | 5.39 | 0.0367 | 0.1292 | 0.2698 | 0.0005 | 1.23 |
| 39 | 5.58 | 0.0397 | 0.1411 | 0.2952 | 0.0038 | 1.10 |
| 40 | 5.84 | 0.0424 | 0.1490 | 0.3119 | 0.0041 | 1.04 |
| 41 | 6.07 | 0.0388 | 0.1408 | 0.2955 | 0.0024 | 1.11 |
| 42 | 6.14 | 0.0237 | 0.0943 | 0.2002 | 0.0023 | 1.65 |
| 43 | 6.23 | 0.0452 | 0.1593 | 0.3341 | 0.0011 | 0.992 |
| 44 | 6.44 | 0.0511 | 0.1744 | 0.3647 | 0.0009 | 0.908 |
| 45 | 6.58 | 0.0598 | 0.2029 | 0.4212 | 0.0037 | 0.771 |
| 46 | 6.80 | 0.0656 | 0.2134 | 0.4380 | 0.0010 | 0.742 |
| 47 | 7.01 | 0.0776 | 0.2467 | 0.5045 | 0.0005 | 0.644 |
| 48 | 7.03 | 0.0535 | 0.1714 | 0.3520 | 0.0009 | 0.924 |
| 49 | 7.13 | 0.0796 | 0.2516 | 0.5172 | 0.0014 | 0.629 |
| 50 | 7.32 | 0.0511 | 0.1686 | 0.3465 | 0.0006 | 0.940 |
| 51 | 7.56 | 0.0291 | 0.1050 | 0.2205 | 0.0082 | 1.41 |
| 52 | 7.68 | 0.0407 | 0.1416 | 0.2996 | 0.0022 | 1.11 |
| 53 | 7.75 | 0.0437 | 0.1503 | 0.3170 | 0.0006 | 1.05 |
| 54 | 7.89 | 0.0443 | 0.1494 | 0.3144 | 0.0012 | 1.06 |
| 55 | 8.00 | 0.0759 | 0.2524 | 0.5190 | 0.0015 | 0.627 |
| 56 | 8.37 | 0.0293 | 0.1080 | 0.2304 | 0.0007 | 1.46 |
| 57 | 8.45 | 0.0268 | 0.1037 | 0.2245 | 0.0006 | 1.53 |
| 58 | 8.95 | 0.0279 | 0.1103 | 0.2413 | 0.0009 | 1.43 |
| 59 | 9.00 | 0.0220 | 0.0863 | 0.1853 | 0.0006 | 1.83 |
| 60 | 9.15 | 0.0211 | 0.0836 | 0.1815 | 0.0026 | 1.85 |
| 61 | 9.26 | 0.0228 | 0.0870 | 0.1859 | 0.0033 | 1.76 |
| 62 | 9.32 | 0.0596 | 0.2015 | 0.4201 | 0.0015 | 0.784 |
| 63 | 9.35 | 0.0431 | 0.1497 | 0.3148 | 0.0053 | 1.03 |
| 64 | 9.53 | 0.0373 | 0.1221 | 0.2559 | 0.0020 | 1.28 |
| 65 | 9.69 | 0.0528 | 0.1685 | 0.3501 | 0.0016 | 0.935 |
| 66 | 9.82 | 0.0385 | 0.1434 | 0.3062 | 0.0025 | 1.09 |
| 67 | 10.04 | 0.0481 | 0.1595 | 0.3340 | 0.0014 | 0.989 |
| 68 | 10.14 | 0.0543 | 0.1857 | 0.3879 | 0.0047 | 0.836 |
| 69 | 10.30 | 0.0644 | 0.2147 | 0.4473 | 0.0027 | 0.732 |
| 70 | 10.50 | 0.0775 | 0.2558 | 0.5324 | 0.0027 | 0.616 |
| 71 | 10.79 | 0.0865 | 0.2990 | 0.6240 | 0.0154 | 0.506 |
| 72 | 11.09 | 0.0702 | 0.2215 | 0.4585 | 0.0026 | 0.710 |
| 73 | 11.28 | 0.0827 | 0.2448 | 0.5002 | 0.0060 | 0.634 |
| 74 | 11.37 | 0.0544 | 0.1779 | 0.3700 | 0.0075 | 0.858 |
| 75 | 11.42 | 0.0720 | 0.2223 | 0.4578 | 0.0127 | 0.677 |
| 76 | 11.53 | 0.0692 | 0.2112 | 0.4352 | 0.0181 | 0.694 |
| 77 | 11.65 | 0.0690 | 0.1993 | 0.4088 | 0.0023 | 0.790 |
| 78 | 12.02 | 0.0501 | 0.1530 | 0.3179 | 0.0057 | 1.00 |
| 79 | 12.56 | 0.1189 | 0.3758 | 0.7690 | 0.0009 | 0.423 |
| 80 | 12.66 | 0.0662 | 0.2095 | 0.4340 | 0.0087 | 0.729 |
| 81 | 12.82 | 0.0954 | 0.2772 | 0.5603 | 0.0058 | 0.562 |
| 82 | 12.95 | 0.1038 | 0.3209 | 0.6562 | 0.0040 | 0.490 |
| 83 | 13.04 | 0.1117 | 0.3228 | 0.6526 | 0.0400 | 0.439 |
| 84 | 13.15 | 0.0993 | 0.3075 | 0.6312 | 0.0125 | 0.497 |
| 85 | 13.32 | 0.1199 | 0.3256 | 0.6502 | 0.0075 | 0.478 |
| 86 | 13.45 | 0.1768 | 0.4976 | 0.9980 | 0.0154 | 0.310 |
| 87 | 13.51 | 0.1061 | 0.2927 | 0.5874 | 0.0182 | 0.512 |
| 88 | 13.63 | 0.0721 | 0.2297 | 0.4754 | 0.0048 | 0.679 |
| 89 | 13.72 | 0.1206 | 0.3351 | 0.6726 | 0.0185 | 0.450 |
| 90 | 13.96 | 0.1073 | 0.2937 | 0.5873 | 0.0069 | 0.530 |
| 91 | 14.01 | 0.0991 | 0.2689 | 0.5411 | 0.0039 | 0.583 |
| 92 | 14.36 | 0.0970 | 0.2975 | 0.6124 | 0.0060 | 0.524 |
| 93 | 14.51 | 0.0904 | 0.2470 | 0.4974 | 0.0072 | 0.626 |
| 94 | 14.61 | 0.1041 | 0.2978 | 0.6033 | 0.0033 | 0.529 |
| 95 | 14.81 | 0.0931 | 0.2723 | 0.5532 | 0.0045 | 0.575 |
| 96 | 14.88 | 0.1206 | 0.3171 | 0.6292 | 0.0111 | 0.485 |
| 97 | 15.02 | 0.0832 | 0.2289 | 0.4590 | 0.0067 | 0.676 |
| 98 | 15.27 | 0.1049 | 0.2787 | 0.5567 | 0.1332 | 0.386 |
| 99 | 15.43 | 0.0800 | 0.2153 | 0.4298 | 0.0140 | 0.694 |
| 100 | 15.52 | 0.0721 | 0.1983 | 0.3998 | 0.0026 | 0.792 |
| 101 | 15.60 | 0.1882 | 0.4529 | 0.8860 | 0.0362 | 0.325 |
| 102 | 15.68 | 0.0856 | 0.2348 | 0.4705 | 0.0013 | 0.674 |
| 103 | 15.77 | 0.0806 | 0.2131 | 0.4236 | 0.0018 | 0.741 |
| 104 | 15.89 | 0.0845 | 0.2388 | 0.4799 | 0.0053 | 0.652 |
| 105 | 16.08 | 0.1369 | 0.3325 | 0.6544 | 0.0102 | 0.464 |
| 106 | 16.17 | 0.1056 | 0.2667 | 0.5287 | 0.0035 | 0.589 |
| 107 | 16.54 | 0.1053 | 0.2451 | 0.4770 | 0.0018 | 0.645 |
| 108 | 16.67 | 0.0820 | 0.2132 | 0.4239 | 0.0025 | 0.738 |
| 109 | 16.88 | 0.1351 | 0.3079 | 0.5991 | 0.0056 | 0.508 |
| 110 | 17.26 | 0.1044 | 0.2394 | 0.4638 | 0.0033 | 0.656 |
| 111 | 17.31 | 0.1158 | 0.2930 | 0.5826 | 0.0028 | 0.538 |
| 112 | 17.37 | 0.1161 | 0.2772 | 0.5479 | 0.0042 | 0.566 |
| 113 | 17.50 | 0.0906 | 0.2137 | 0.4193 | 0.0040 | 0.731 |
| 114 | 17.64 | 0.1356 | 0.2930 | 0.5620 | 0.0082 | 0.528 |
| 115 | 17.78 | 0.1218 | 0.2690 | 0.5180 | 0.0037 | 0.584 |
| 116 | 17.99 | 0.1348 | 0.2919 | 0.5595 | 0.0094 | 0.528 |
| 117 | 18.03 | 0.1533 | 0.3139 | 0.5943 | 0.0114 | 0.489 |
| 118 | 18.32 | 0.1450 | 0.3037 | 0.5755 | 0.0029 | 0.519 |
| 119 | 18.33 | 0.1352 | 0.2885 | 0.5538 | 0.0004 | 0.551 |
| 120 | 18.43 | 0.1521 | 0.3083 | 0.5808 | 0.0121 | 0.497 |
| 121 | 18.55 | 0.1119 | 0.2301 | 0.4352 | 0.0095 | 0.664 |
| 122 | 18.69 | 0.1522 | 0.3078 | 0.5805 | 0.0351 | 0.464 |
| 123 | 18.82 | 0.1412 | 0.3052 | 0.5817 | 0.0059 | 0.512 |
| 124 | 18.96 | 0.1191 | 0.2514 | 0.4776 | 0.0034 | 0.625 |
| 125 | 19.17 | 0.1140 | 0.2221 | 0.4136 | 0.0104 | 0.685 |
| 126 | 19.39 | 0.1468 | 0.2879 | 0.5365 | 0.0174 | 0.521 |
| 127 | 21.42 | 0.2516 | 0.4339 | 0.7848 | 0.0058 | 0.362 |
| 128 | 21.64 | 0.2372 | 0.4435 | 0.8195 | 0.0100 | 0.351 |
| 129 | 22.05 | 0.2579 | 0.4428 | 0.8001 | 0.0174 | 0.346 |
| 130 | 22.27 | 0.3552 | 0.7038 | 1.3097 | 0.0096 | 0.223 |
| 131 | 23.18 | 0.2046 | 0.3416 | 0.6100 | 0.0029 | 0.462 |
| 132 | 23.40 | 0.2286 | 0.4005 | 0.7244 | 0.0467 | 0.356 |
| 133 | 23.67 | 0.1795 | 0.2813 | 0.4926 | 0.0174 | 0.533 |
| 134 | 24.54 | 0.2468 | 0.4775 | 0.8848 | 0.0354 | 0.310 |
| 135 | 25.42 | 0.2059 | 0.3176 | 0.5502 | 0.0304 | 0.457 |

Over the whole mesh at 300 K, with the branches numbered by frequency and the means weighted by heat capacity:

| Branch | Mean THz | Heat capacity (kJ/(m³ K)) | Mean speed (km/s) | Mean width (THz) | Particle conductivity (mW/(m K)) |
| --- | --- | --- | --- | --- | --- |
| 1 | 0.55 | 22.1 | 0.223 | overdamped | 1.7 |
| 2 | 0.78 | 22.1 | 0.645 | 0.1307 | 8.6 |
| 3 | 0.98 | 22.1 | 0.703 | 0.2002 | 27.8 |
| 4 | 1.11 | 22.3 | 0.385 | overdamped | 4.1 |
| 5 | 1.19 | 22.3 | 0.391 | 0.3545 | 10.3 |
| 6 | 1.30 | 22.3 | 0.422 | 0.1954 | 2.2 |
| 7 | 1.38 | 22.3 | 0.389 | 0.0972 | 2.6 |
| 8 | 1.51 | 22.3 | 0.561 | 0.1202 | 5.5 |
| 9 | 1.72 | 22.2 | 0.579 | 0.0824 | 8.4 |
| 10 | 1.91 | 22.2 | 0.751 | 0.1455 | 6.3 |
| 11 | 2.03 | 22.2 | 0.827 | 0.1405 | 7.6 |
| 12 | 2.16 | 22.2 | 1.312 | 0.1325 | 53.7 |
| 13 | 2.32 | 22.1 | 1.377 | 0.1090 | 54.3 |
| 14 | 2.47 | 22.1 | 0.643 | 0.1058 | 10.9 |
| 15 | 2.56 | 22.1 | 0.429 | 0.0825 | 5.6 |
| 16 | 2.64 | 22.1 | 0.555 | 0.0847 | 6.2 |
| 17 | 2.74 | 22.0 | 0.627 | 0.0809 | 17.5 |
| 18 | 2.83 | 22.0 | 0.649 | 0.0706 | 13.7 |
| 19 | 2.91 | 22.0 | 0.548 | 0.0781 | 7.1 |
| 20 | 3.02 | 22.0 | 0.668 | 0.1004 | 12.3 |
| 21 | 3.16 | 21.9 | 0.652 | 0.1016 | 7.5 |
| 22 | 3.29 | 21.9 | 0.603 | 0.1159 | 8.4 |
| 23 | 3.41 | 21.8 | 0.777 | 0.1102 | 10.5 |
| 24 | 3.52 | 21.8 | 1.225 | 0.1072 | 28.2 |
| 25 | 3.64 | 21.8 | 1.331 | 0.1252 | 32.4 |
| 26 | 3.75 | 21.7 | 1.283 | 0.1162 | 31.4 |
| 27 | 3.88 | 21.7 | 1.126 | 0.1158 | 24.8 |
| 28 | 3.98 | 21.6 | 1.299 | 0.1149 | 43.1 |
| 29 | 4.10 | 21.6 | 1.148 | 0.1188 | 32.4 |
| 30 | 4.23 | 21.5 | 1.155 | 0.1185 | 25.8 |
| 31 | 4.36 | 21.5 | 0.982 | 0.1128 | 18.4 |
| 32 | 4.47 | 21.5 | 0.691 | 0.0998 | 14.1 |
| 33 | 4.55 | 21.4 | 0.810 | 0.0978 | 15.5 |
| 34 | 4.66 | 21.4 | 1.061 | 0.0983 | 27.3 |
| 35 | 4.81 | 21.3 | 1.146 | 0.1202 | 30.6 |
| 36 | 4.95 | 21.3 | 0.735 | 0.0961 | 10.7 |
| 37 | 5.05 | 21.2 | 0.940 | 0.1236 | 22.1 |
| 38 | 5.28 | 21.1 | 1.281 | 0.1429 | 21.6 |
| 39 | 5.52 | 21.0 | 1.690 | 0.1724 | 30.7 |
| 40 | 5.73 | 20.9 | 1.699 | 0.1538 | 36.6 |
| 41 | 5.92 | 20.8 | 1.264 | 0.1419 | 20.0 |
| 42 | 6.06 | 20.7 | 0.992 | 0.1304 | 14.5 |
| 43 | 6.18 | 20.6 | 0.736 | 0.1416 | 7.4 |
| 44 | 6.34 | 20.6 | 0.719 | 0.1683 | 5.2 |
| 45 | 6.48 | 20.5 | 0.855 | 0.1717 | 7.5 |
| 46 | 6.63 | 20.4 | 1.725 | 0.1462 | 46.2 |
| 47 | 6.77 | 20.3 | 1.094 | 0.1720 | 13.0 |
| 48 | 6.95 | 20.2 | 0.719 | 0.2007 | 6.8 |
| 49 | 7.13 | 20.1 | 0.556 | 0.1987 | 2.7 |
| 50 | 7.28 | 20.0 | 0.621 | 0.2082 | 3.0 |
| 51 | 7.44 | 19.9 | 0.567 | 0.1748 | 3.7 |
| 52 | 7.62 | 19.8 | 0.570 | 0.1443 | 3.1 |
| 53 | 7.77 | 19.7 | 0.730 | 0.1420 | 8.2 |
| 54 | 7.87 | 19.6 | 0.513 | 0.1618 | 4.0 |
| 55 | 7.98 | 19.6 | 0.835 | 0.1669 | 8.5 |
| 56 | 8.16 | 19.5 | 0.875 | 0.1423 | 12.3 |
| 57 | 8.37 | 19.3 | 1.198 | 0.1589 | 12.4 |
| 58 | 8.68 | 19.1 | 1.513 | 0.1482 | 20.6 |
| 59 | 8.92 | 18.9 | 0.814 | 0.1134 | 7.7 |
| 60 | 9.13 | 18.8 | 0.615 | 0.1261 | 8.3 |
| 61 | 9.27 | 18.7 | 0.560 | 0.1310 | 4.3 |
| 62 | 9.38 | 18.6 | 0.705 | 0.1416 | 4.4 |
| 63 | 9.54 | 18.5 | 0.661 | 0.1462 | 4.3 |
| 64 | 9.74 | 18.4 | 0.608 | 0.1696 | 2.9 |
| 65 | 9.87 | 18.3 | 0.614 | 0.1621 | 2.8 |
| 66 | 10.02 | 18.1 | 0.882 | 0.1622 | 8.1 |
| 67 | 10.21 | 18.0 | 0.895 | 0.1671 | 6.4 |
| 68 | 10.37 | 17.9 | 0.820 | 0.1918 | 4.2 |
| 69 | 10.51 | 17.8 | 0.768 | 0.1962 | 4.1 |
| 70 | 10.71 | 17.6 | 0.537 | 0.2244 | 1.8 |
| 71 | 10.83 | 17.5 | 0.526 | 0.2279 | 1.6 |
| 72 | 10.95 | 17.4 | 0.698 | 0.2411 | 2.3 |
| 73 | 11.13 | 17.3 | 0.738 | 0.2252 | 2.8 |
| 74 | 11.31 | 17.2 | 0.594 | 0.2362 | 1.7 |
| 75 | 11.48 | 17.0 | 0.528 | 0.2455 | 1.7 |
| 76 | 11.64 | 16.9 | 0.605 | 0.2010 | 2.5 |
| 77 | 11.83 | 16.7 | 0.653 | 0.2009 | 3.8 |
| 78 | 12.01 | 16.6 | 0.422 | 0.1889 | 1.2 |
| 79 | 12.33 | 16.3 | 0.601 | 0.3543 | 1.6 |
| 80 | 12.65 | 16.1 | 0.366 | 0.2931 | 0.5 |
| 81 | 12.78 | 16.0 | 0.461 | 0.2922 | 0.8 |
| 82 | 12.99 | 15.8 | 0.537 | 0.2914 | 1.1 |
| 83 | 13.11 | 15.7 | 0.439 | 0.3329 | 0.6 |
| 84 | 13.27 | 15.6 | 0.613 | 0.3159 | 1.3 |
| 85 | 13.40 | 15.5 | 0.724 | 0.3026 | 1.8 |
| 86 | 13.54 | 15.4 | 0.405 | 0.3505 | 0.5 |
| 87 | 13.66 | 15.3 | 0.442 | 0.3317 | 0.7 |
| 88 | 13.78 | 15.2 | 0.507 | 0.3732 | 0.8 |
| 89 | 13.92 | 15.0 | 0.712 | 0.3407 | 1.7 |
| 90 | 14.08 | 14.9 | 0.603 | 0.3713 | 1.1 |
| 91 | 14.25 | 14.8 | 0.419 | 0.3010 | 0.6 |
| 92 | 14.38 | 14.7 | 0.414 | 0.3016 | 0.5 |
| 93 | 14.56 | 14.5 | 0.427 | 0.2968 | 0.6 |
| 94 | 14.69 | 14.4 | 0.593 | 0.2790 | 1.2 |
| 95 | 14.82 | 14.3 | 0.643 | 0.2838 | 1.4 |
| 96 | 14.97 | 14.2 | 0.583 | 0.3121 | 1.0 |
| 97 | 15.12 | 14.1 | 0.306 | 0.3747 | 0.3 |
| 98 | 15.24 | 13.9 | 0.340 | 0.4484 | 0.2 |
| 99 | 15.34 | 13.9 | 0.356 | 0.2829 | 0.4 |
| 100 | 15.43 | 13.8 | 0.445 | 0.2734 | 0.9 |
| 101 | 15.54 | 13.7 | 0.515 | 0.2956 | 0.9 |
| 102 | 15.73 | 13.5 | 0.507 | 0.2756 | 1.0 |
| 103 | 15.89 | 13.4 | 0.667 | 0.2793 | 1.7 |
| 104 | 16.04 | 13.3 | 0.665 | 0.2666 | 1.8 |
| 105 | 16.19 | 13.2 | 0.640 | 0.2920 | 1.4 |
| 106 | 16.36 | 13.0 | 0.847 | 0.2828 | 2.5 |
| 107 | 16.61 | 12.8 | 0.780 | 0.2737 | 2.0 |
| 108 | 16.81 | 12.7 | 0.901 | 0.2787 | 2.5 |
| 109 | 17.00 | 12.5 | 0.895 | 0.2913 | 2.3 |
| 110 | 17.14 | 12.4 | 0.752 | 0.2763 | 1.7 |
| 111 | 17.27 | 12.3 | 0.906 | 0.2895 | 2.2 |
| 112 | 17.42 | 12.2 | 0.875 | 0.2965 | 2.2 |
| 113 | 17.57 | 12.0 | 1.003 | 0.2878 | 2.9 |
| 114 | 17.73 | 11.9 | 0.875 | 0.2735 | 2.5 |
| 115 | 17.89 | 11.8 | 0.512 | 0.2831 | 1.1 |
| 116 | 18.02 | 11.7 | 0.414 | 0.3306 | 0.5 |
| 117 | 18.12 | 11.6 | 0.437 | 0.3290 | 0.8 |
| 118 | 18.28 | 11.5 | 0.456 | 0.3380 | 0.5 |
| 119 | 18.42 | 11.4 | 0.474 | 0.3045 | 0.6 |
| 120 | 18.57 | 11.3 | 0.400 | 0.2891 | 0.5 |
| 121 | 18.68 | 11.2 | 0.312 | 0.2969 | 0.3 |
| 122 | 18.82 | 11.1 | 0.796 | 0.2911 | 4.2 |
| 123 | 19.02 | 10.9 | 0.779 | 0.2649 | 1.8 |
| 124 | 19.20 | 10.8 | 0.798 | 0.2672 | 1.8 |
| 125 | 19.40 | 10.6 | 0.726 | 0.2755 | 1.5 |
| 126 | 19.78 | 10.3 | 2.516 | 0.3025 | 20.5 |
| 127 | 21.33 | 9.2 | 0.366 | 0.5071 | 0.2 |
| 128 | 21.73 | 8.9 | 0.845 | 0.5435 | 0.9 |
| 129 | 22.15 | 8.6 | 0.705 | 0.4757 | 0.7 |
| 130 | 22.53 | 8.4 | 1.154 | 0.5054 | 1.6 |
| 131 | 23.29 | 7.9 | 0.402 | 0.4547 | 0.3 |
| 132 | 23.41 | 7.8 | 0.416 | 0.4447 | 0.3 |
| 133 | 23.83 | 7.5 | 0.924 | 0.3700 | 1.5 |
| 134 | 24.66 | 7.0 | 0.509 | 0.4773 | 0.2 |
| 135 | 25.53 | 6.5 | 1.273 | 0.4304 | 1.6 |

The heat capacity comes to 2.30 MJ/(m³ K), and the last column to 1.10 W/(m K). The mean mode moves at 0.76 km/s. Weighted by the particle conductivity, the median speed is 2.32 km/s, the median lifetime 1.7 ps and the median mean free path 3.7 nm.

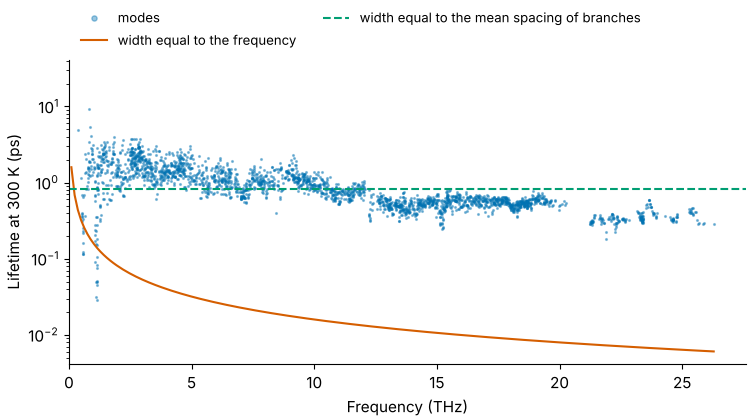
The lifetimes at 300 K of 2,500 modes of S23, picked at random from the mesh's distinct wave vectors. Modes below the dashed line overlap their neighbours, as do some above it where branches crowd. Below the solid line a mode would hardly oscillate, and 17 of those drawn lie there.

#### The conductivity

Conductivities are in W/(m K). x, y and z are the Cartesian axes in which the conventional cell's unit vectors are a = (1.000, −0.001, −0.003), b = (0.378, 0.926, −0.001), c = (0.026, 0.327, 0.945).

| T (K) | xx | yy | zz | yz | xz | xy | Mean as particles | Mean between branches | Mean in total | Width ÷ frequency, capped at 100%, mean by heat capacity |
| --- | --- | --- | --- | --- | --- | --- | --- | --- | --- | --- |
| 50 | 1.390 | 4.543 | 1.487 | −0.357 | 0.608 | 1.481 | 2.397 | 0.076 | 2.473 | 2.7% |
| 100 | 1.461 | 4.963 | 1.478 | −0.349 | 0.679 | 1.680 | 2.350 | 0.284 | 2.634 | 3.1% |
| 150 | 1.356 | 4.393 | 1.406 | −0.316 | 0.652 | 1.467 | 1.889 | 0.496 | 2.385 | 3.4% |
| 200 | 1.292 | 3.930 | 1.383 | −0.296 | 0.633 | 1.280 | 1.535 | 0.667 | 2.202 | 3.7% |
| 300 | 1.221 | 3.343 | 1.375 | −0.273 | 0.609 | 1.035 | 1.103 | 0.877 | 1.980 | 4.4% |
| 400 | 1.169 | 2.974 | 1.357 | −0.256 | 0.584 | 0.884 | 0.857 | 0.976 | 1.833 | 5.2% |
| 500 | 1.124 | 2.710 | 1.329 | −0.241 | 0.558 | 0.779 | 0.699 | 1.021 | 1.721 | 6.0% |
| 600 | 1.085 | 2.507 | 1.298 | −0.228 | 0.533 | 0.701 | 0.590 | 1.040 | 1.630 | 6.9% |
| 750 | 1.036 | 2.276 | 1.254 | −0.212 | 0.499 | 0.613 | 0.477 | 1.045 | 1.522 | 8.2% |
| 900 | 0.996 | 2.101 | 1.214 | −0.198 | 0.469 | 0.547 | 0.400 | 1.037 | 1.437 | 9.5% |

At 300 K the principal values are 0.361, 1.81 and 3.76, and the terms between branches give 44% of the mean. From 300 to 600 K the mean goes as T to the power −0.28, where particles with a classical heat capacity would give −1. The value at 50 K hangs on few modes, and is the least sure.

With the heat capacity C, the mean conductivity gives the diffusivity κ/C, which sets how fast a change of temperature spreads, and the effusivity √(κC), which sets how much heat a surface takes up.

| T (K) | κ (W/(m K)) | C (MJ/(m³ K)) | Diffusivity (mm²/s) | Effusivity (W √s/(m² K)) |
| --- | --- | --- | --- | --- |
| 100 | 2.63 | 1.01 | 2.61 | 1630 |
| 300 | 1.98 | 2.30 | 0.859 | 2140 |
| 600 | 1.63 | 2.79 | 0.583 | 2130 |

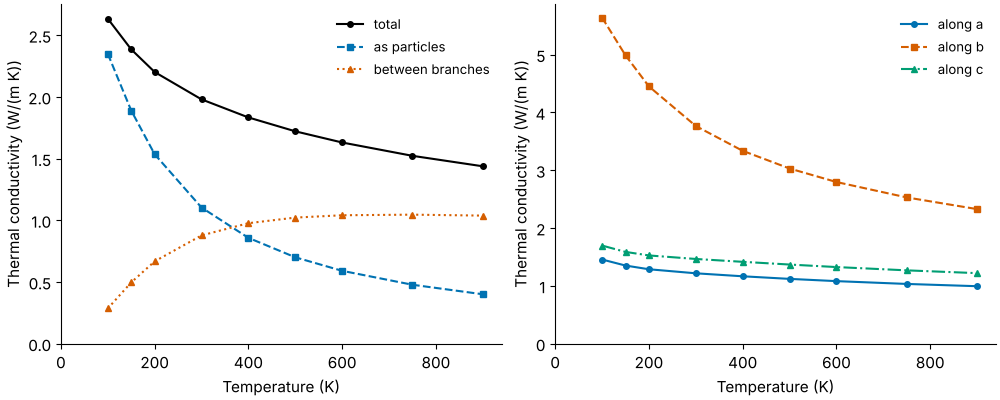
The lattice's thermal conductivity of S23, from the first run (on a mesh, with Lorentzian lines), as the mean over directions with its two parts (left), and in total along the conventional cell's axes (right).

#### Which phonons carry it

| Frequency (THz) | Particle conductivity at 300 K (mW/(m K)) |
| --- | --- |
| 0.00 to 1.31 | 54.7 |
| 1.31 to 2.63 | 157.6 |
| 2.63 to 3.94 | 175.0 |
| 3.94 to 5.26 | 266.6 |
| 5.26 to 6.57 | 159.5 |
| 6.57 to 7.89 | 69.6 |
| 7.89 to 9.20 | 70.6 |
| 9.20 to 10.52 | 39.7 |
| 10.52 to 11.83 | 17.3 |
| 11.83 to 13.14 | 8.0 |
| 13.14 to 14.46 | 9.1 |
| 14.46 to 15.77 | 7.7 |
| 15.77 to 17.09 | 14.8 |
| 17.09 to 18.40 | 14.3 |
| 18.40 to 19.72 | 12.9 |
| 19.72 to 21.03 | 18.1 |
| 21.03 to 22.34 | 1.8 |
| 22.34 to 23.66 | 2.2 |
| 23.66 to 24.97 | 1.7 |
| 24.97 to 26.29 | 1.6 |

| Mean free path up to (nm) | Share of the particle conductivity |
| --- | --- |
| 0.24 | 0.6% |
| 0.48 | 3.7% |
| 0.96 | 12.8% |
| 1.9 | 29.1% |
| 3.9 | 52.2% |
| 7.7 | 80.2% |
| 15 | 96.7% |
| 31 | 98.5% |

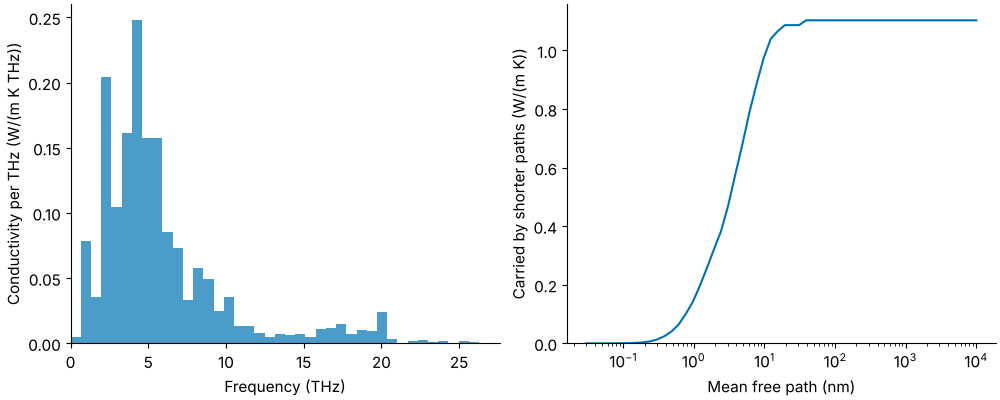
Which phonons of S23 carry the particle part of the conductivity at 300 K, by frequency (left) and accumulated over mean free path (right). Half of it comes from under 4.6 THz, and half from paths shorter than 3.7 nm.

Walls a distance L apart add a rate of about v/L to each mode. This is the mean conductivity with them, taking the terms between branches as unchanged, beside that of an isotopically pure crystal.

| T (K) | Large crystal | L = 10 nm | L = 30 nm | L = 100 nm | L = 1,000 nm | No isotopes |
| --- | --- | --- | --- | --- | --- | --- |
| 100 | 2.63 | 1.29 | 1.83 | 2.28 | 2.59 | 2.68 |
| 300 | 1.98 | 1.67 | 1.84 | 1.93 | 1.97 | 1.99 |
| 600 | 1.63 | 1.53 | 1.59 | 1.62 | 1.63 | 1.63 |

#### Convergence

At 300 K, as means over directions in W/(m K):

| Run | Wave vectors | Range of the constants (Å) | As particles | Between branches | Total |
| --- | --- | --- | --- | --- | --- |
| Main | 100 | 5.25 | 1.103 | 0.877 | 1.980 |
| Coarser mesh | 36 | 5.25 | 1.108 | 0.888 | 1.996 |
| Coarser mesh and shorter range | 36 | 4.31 | 1.066 | 0.890 | 1.956 |

The runs' differences give an error bar on the mean at 300 K. Where the finer mesh gives more, what a mesh misses is taken to go as its spacing.

| Source | Arithmetic | Change (W/(m K)) |
| --- | --- | --- |
| Mesh | 1.996 − 1.980 | 0.016 |
| Range of the constants | 1.956 − 1.996 | −0.040 |

The root of the sum of their squares is 0.043 W/(m K).

A finite mesh misses the longest sound waves, and relaxation times treat collisions that keep the crystal momentum as if they resisted the flow. Both tend to make the value too low, and leaving out four-phonon scattering and defects makes it too high.

### The polymorph's values

At 300 K the mean is 1.98 ± 0.04 W/(m K). That bar is the mean's alone, and covers the mesh and the range of the third-order constants, but those constants weren't tested against DFT for S23. It doesn't cover the harmonic supercell's size, four-phonon scattering, the shift of frequencies with temperature or defects, which may matter more.

At 300 K S23 conducts 1.22, 3.76 and 1.46 W/(m K) along its conventional axes a, b and c. Half of its particle part comes from mean free paths under 3.7 nm, and grains of 30 nm would bring the mean down to 1.84 W/(m K).

For Ag in S23 79% of the rms force isn't harmonic at 300 K, so that element's motion is rough from there. No separate long-range electric term is added to the phonons, so the splitting of longitudinal from transverse optical modes is missing at Γ and rough near it. The values are for a perfect crystal, and assume that the phase survives at each temperature.

These are the first run's values, on a mesh. Those of the later run, with no mesh, replace them.

Further known sources of error: the mesh of k-points or wave vectors.

## Powder patterns and thermal motion of polymorph S23

DFT here is VASP in r²SCAN+rVV10.

The phonons here are calculated in the learned interatomic potential that was used for the structure search.

A powder pattern is how a laboratory would recognise the phase. The lines' places follow from the cell by Bragg's law, λ = 2d sin θ, and their strengths from the structure factor F = Σ f·exp(−2π² g·U·g)·exp(2πi g·r), summed over the atoms. Here g is the reciprocal vector of length 1/d, r an atom's place, U its tensor of mean square displacements, and f its scattering strength. For X-rays f starts at the atomic number and falls with sin θ/λ, and for neutrons it's a fixed length, which doesn't grow with the atomic number. Both come from standard tables for neutral, natural atoms. The wavelength is set to λ = 1.5406 Å (copper Kα₁) throughout.

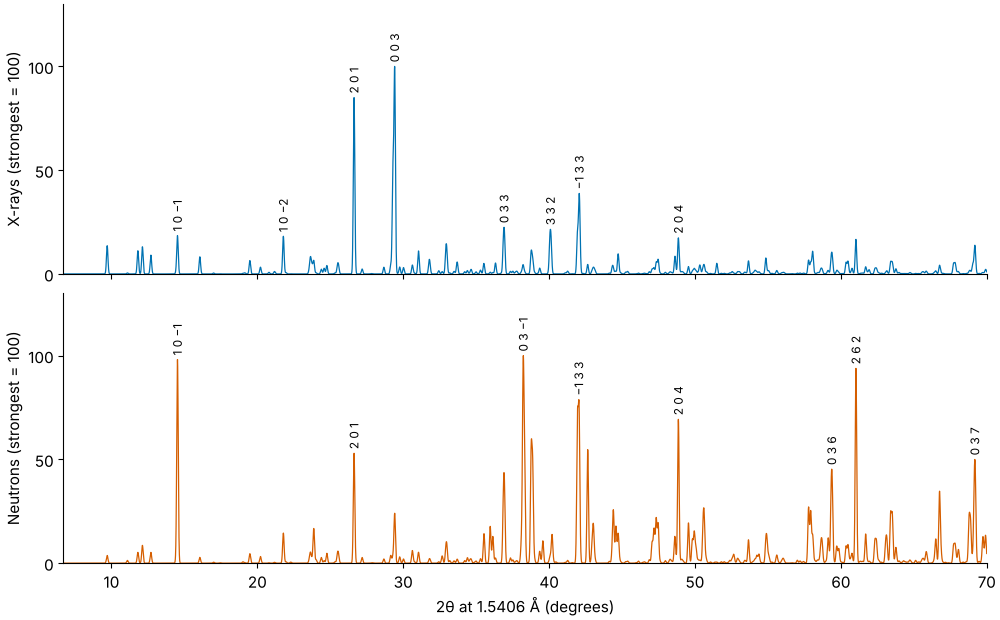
The calculated powder pattern of S23, for X-rays (top) and neutrons (bottom). Lines are given a full width of 0.12°, and some strong peaks are labelled, in the conventional cell of S23, by the reflection that adds the most at their top.

### Polymorph S23

DFT's static cell, in P1, has a = 8.121, b = 9.102 and c = 9.637 Å, with α = 71.7°, β = 88.3° and γ = 67.9°. No thermal expansion could be calculated for it, so that cell is used, and a warm sample's lines would shift.

#### Thermal motion

An atom of mass m has U = Σ E·e·e*/(m·ω²), averaged over the mesh's wave vectors and summed over the branches, where E is a mode's energy with its zero-point part and e the atom's part of its eigenvector. These come from the learned potential's harmonic phonons, on a mesh of 8×8×6. A finite mesh misses a little of the longest waves' motion. At 300 K the distinct sites have the following, in Å², with B = 8π²U for the mean.

| Element and Wyckoff letter | x | y | z | Least U | Middle | Greatest | Mean U | B |
| --- | --- | --- | --- | --- | --- | --- | --- | --- |
| Li a | 0.0043 | 0.9620 | 0.6457 | 0.0101 | 0.0122 | 0.0270 | 0.0164 | 1.30 |
| Li a | 0.3511 | 0.8306 | 0.6838 | 0.0106 | 0.0111 | 0.0321 | 0.0179 | 1.42 |
| O a | 0.7614 | 0.0753 | 0.5451 | 0.0049 | 0.0057 | 0.0079 | 0.0062 | 0.49 |
| O a | 0.1548 | 0.9745 | 0.4460 | 0.0053 | 0.0077 | 0.0092 | 0.0074 | 0.58 |
| O a | 0.1572 | 0.8979 | 0.1772 | 0.0038 | 0.0094 | 0.0184 | 0.0105 | 0.83 |
| O a | 0.1918 | 0.8136 | 0.9064 | 0.0049 | 0.0071 | 0.0106 | 0.0076 | 0.60 |
| O a | 0.5917 | 0.7196 | 0.7851 | 0.0048 | 0.0062 | 0.0079 | 0.0063 | 0.50 |
| O a | 0.4321 | 0.6814 | 0.5676 | 0.0040 | 0.0070 | 0.0122 | 0.0077 | 0.61 |
| O a | 0.4585 | 0.5956 | 0.2963 | 0.0050 | 0.0074 | 0.0093 | 0.0072 | 0.57 |
| O a | 0.8786 | 0.5470 | 0.0336 | 0.0049 | 0.0066 | 0.0082 | 0.0066 | 0.52 |
| O a | 0.9241 | 0.4449 | 0.7754 | 0.0041 | 0.0090 | 0.0103 | 0.0078 | 0.62 |
| O a | 0.7557 | 0.4113 | 0.5439 | 0.0049 | 0.0058 | 0.0099 | 0.0069 | 0.54 |
| O a | 0.1538 | 0.3234 | 0.4296 | 0.0051 | 0.0070 | 0.0077 | 0.0066 | 0.52 |
| O a | 0.1358 | 0.2363 | 0.1853 | 0.0038 | 0.0103 | 0.0207 | 0.0116 | 0.91 |
| O a | 0.1932 | 0.1403 | 0.9276 | 0.0049 | 0.0065 | 0.0073 | 0.0062 | 0.49 |
| O a | 0.5981 | 0.0501 | 0.7869 | 0.0048 | 0.0057 | 0.0091 | 0.0066 | 0.52 |
| O a | 0.4256 | 0.0109 | 0.5673 | 0.0041 | 0.0071 | 0.0120 | 0.0077 | 0.61 |
| O a | 0.4460 | 0.9341 | 0.2955 | 0.0049 | 0.0075 | 0.0097 | 0.0074 | 0.58 |
| O a | 0.8841 | 0.8732 | 0.0319 | 0.0049 | 0.0074 | 0.0078 | 0.0067 | 0.53 |
| O a | 0.9263 | 0.7845 | 0.7657 | 0.0041 | 0.0071 | 0.0105 | 0.0072 | 0.57 |
| O a | 0.7537 | 0.7437 | 0.5457 | 0.0051 | 0.0058 | 0.0101 | 0.0070 | 0.55 |
| O a | 0.1593 | 0.6482 | 0.4291 | 0.0053 | 0.0067 | 0.0074 | 0.0065 | 0.51 |
| O a | 0.1567 | 0.5716 | 0.1741 | 0.0037 | 0.0103 | 0.0182 | 0.0107 | 0.85 |
| O a | 0.1910 | 0.4689 | 0.9256 | 0.0048 | 0.0063 | 0.0075 | 0.0062 | 0.49 |
| O a | 0.5972 | 0.3828 | 0.7872 | 0.0048 | 0.0059 | 0.0093 | 0.0067 | 0.53 |
| O a | 0.4356 | 0.3454 | 0.5566 | 0.0041 | 0.0083 | 0.0108 | 0.0077 | 0.61 |
| O a | 0.4500 | 0.2571 | 0.2949 | 0.0049 | 0.0071 | 0.0099 | 0.0073 | 0.57 |
| O a | 0.8773 | 0.2031 | 0.0331 | 0.0048 | 0.0066 | 0.0078 | 0.0064 | 0.51 |
| O a | 0.9266 | 0.1106 | 0.7657 | 0.0041 | 0.0071 | 0.0105 | 0.0072 | 0.57 |
| Rb a | 0.5184 | 0.8058 | 0.0308 | 0.0086 | 0.0140 | 0.0180 | 0.0135 | 1.07 |
| Rb a | 0.5113 | 0.1891 | 0.0269 | 0.0087 | 0.0130 | 0.0168 | 0.0129 | 1.01 |
| Rb a | 0.7711 | 0.3183 | 0.2789 | 0.0100 | 0.0123 | 0.0322 | 0.0182 | 1.44 |
| Ag a | 0.1984 | 0.2290 | 0.6814 | 0.0057 | 0.0213 | 0.1648 | 0.0639 | 5.05 |
| Ag a | 0.2230 | 0.5355 | 0.6851 | 0.0060 | 0.0198 | 0.0556 | 0.0271 | 2.14 |
| Sb a | 0.0359 | 0.0075 | 0.9743 | 0.0028 | 0.0036 | 0.0066 | 0.0043 | 0.34 |
| Sb a | 0.3103 | 0.7877 | 0.3647 | 0.0029 | 0.0036 | 0.0075 | 0.0047 | 0.37 |
| Sb a | 0.6833 | 0.5580 | 0.6709 | 0.0028 | 0.0037 | 0.0073 | 0.0046 | 0.36 |
| Sb a | 0.0263 | 0.3424 | 0.9819 | 0.0028 | 0.0036 | 0.0058 | 0.0041 | 0.32 |
| Sb a | 0.2968 | 0.1235 | 0.3653 | 0.0028 | 0.0035 | 0.0066 | 0.0043 | 0.34 |
| Sb a | 0.6768 | 0.8969 | 0.6664 | 0.0028 | 0.0038 | 0.0065 | 0.0043 | 0.34 |
| Sb a | 0.0392 | 0.6754 | 0.9732 | 0.0027 | 0.0035 | 0.0065 | 0.0042 | 0.33 |
| Sb a | 0.3130 | 0.4556 | 0.3556 | 0.0030 | 0.0035 | 0.0073 | 0.0046 | 0.36 |
| Sb a | 0.6757 | 0.2318 | 0.6672 | 0.0028 | 0.0036 | 0.0064 | 0.0043 | 0.34 |
| Tl a | 0.8654 | 0.6015 | 0.3278 | 0.0136 | 0.0186 | 0.0214 | 0.0179 | 1.41 |
| Tl a | 0.8584 | 0.9386 | 0.3131 | 0.0131 | 0.0180 | 0.0274 | 0.0195 | 1.54 |

| T (K) | Mean U of Li | Mean U of O | Mean U of Rb | Mean U of Ag | Mean U of Sb | Mean U of Tl |
| --- | --- | --- | --- | --- | --- | --- |
| 0 | 0.0076 | 0.0030 | 0.0023 | 0.0033 | 0.0009 | 0.0017 |
| 100 | 0.0092 | 0.0039 | 0.0054 | 0.0155 | 0.0017 | 0.0064 |
| 200 | 0.0128 | 0.0055 | 0.0100 | 0.0305 | 0.0030 | 0.0125 |
| 300 | 0.0172 | 0.0074 | 0.0149 | 0.0455 | 0.0044 | 0.0187 |
| 400 | 0.0219 | 0.0094 | 0.0197 | 0.0606 | 0.0058 | 0.0249 |
| 600 | 0.0317 | 0.0137 | 0.0295 | 0.0909 | 0.0086 | 0.0373 |
| 900 | 0.0467 | 0.0202 | 0.0442 | 0.1363 | 0.0128 | 0.0559 |

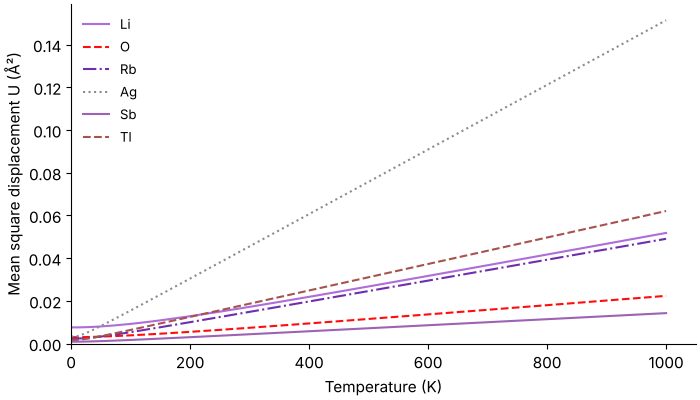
The harmonic mean square displacement along one direction in S23, averaged over directions and over each element's atoms. What remains at 0 K is zero-point motion.

#### The strongest X-ray line, worked through

For 2 0 1, d = 3.3447 Å, so 2θ = 26.63° and sin θ/λ = 0.1495 per Å. Each element's sum is over its atoms in the calculated cell of 45, and holds their phases and thermal factors.

| Element | f (electrons) | Sum, real part | Imaginary part |
| --- | --- | --- | --- |
| Li | 1.91 | −1.291 | −0.165 |
| O | 6.48 | −1.369 | 0.112 |
| Rb | 31.69 | 2.228 | −0.152 |
| Ag | 41.19 | 1.286 | 1.025 |
| Sb | 44.09 | 8.725 | 0.826 |
| Tl | 72.95 | 1.853 | 0.529 |

Adding f times each sum gives |F| = 642.1 electrons. The line's strength is |F|² times the number of equivalent reflections, 2, times the Lorentz and polarisation factor (1 + cos²2θ)/(sin²θ·cos θ) = 34.9. Neutrons have the same form without the factor 1 + cos²2θ.

#### Lines

From 2θ = 3.1° to 70°, 214 distinct reflections reach 1% of the strongest for X-rays or for neutrons. These are the 150 strongest. Reflections that overlap are listed apart.

| h k l | d (Å) | 2θ (°) | Equivalents | X-ray F (electrons) | X-ray strength (strongest = 100) | Neutron F (fm) | Neutron strength (strongest = 100) |
| --- | --- | --- | --- | --- | --- | --- | --- |
| 0 0 1 | 9.1027 | 9.71 | 2 | 91.2 | 16.0 | 8.3 | 3.8 |
| 1 0 0 | 7.4861 | 11.81 | 2 | 100.9 | 13.2 | 11.9 | 5.3 |
| 0 1 1 | 7.2949 | 12.12 | 2 | 112.1 | 15.4 | 15.7 | 8.8 |
| 1 1 0 | 6.9626 | 12.70 | 2 | 97.7 | 10.7 | 12.8 | 5.3 |
| 1 0 −1 | 6.0927 | 14.53 | 2 | 158.5 | 21.4 | 63.4 | 100.0 |
| 1 0 1 | 5.5144 | 16.06 | 2 | 118.5 | 9.7 | 11.8 | 2.8 |
| 0 0 2 | 4.5514 | 19.49 | 2 | 127.8 | 7.6 | 18.3 | 4.7 |
| 1 2 1 | 4.3895 | 20.21 | 2 | 94.4 | 3.8 | 15.9 | 3.3 |
| 1 0 −2 | 4.0766 | 21.78 | 2 | 240.4 | 21.4 | 36.3 | 14.8 |
| 1 −1 1 | 3.7634 | 23.62 | 2 | 120.2 | 4.5 | 17.6 | 3.0 |
| −1 1 2 | 3.7573 | 23.66 | 2 | 130.6 | 5.3 | 16.1 | 2.5 |
| 2 0 0 | 3.7431 | 23.75 | 2 | 118.9 | 4.4 | 13.2 | 1.7 |
| 1 0 2 | 3.7251 | 23.87 | 2 | 155.3 | 7.4 | 42.4 | 17.0 |
| 0 2 2 | 3.6475 | 24.38 | 2 | 96.2 | 2.7 | 17.6 | 2.8 |
| 2 1 −1 | 3.6192 | 24.58 | 2 | 106.2 | 3.2 | 11.7 | 1.2 |
| 2 0 −1 | 3.5922 | 24.77 | 2 | 130.0 | 4.8 | 23.5 | 4.9 |
| 0 1 −2 | 3.4910 | 25.49 | 2 | 116.6 | 3.6 | 18.9 | 3.0 |
| 2 2 0 | 3.4813 | 25.57 | 2 | 101.3 | 2.7 | 14.4 | 1.7 |
| 2 0 1 | 3.3447 | 26.63 | 2 | 642.1 | 100.0 | 84.2 | 54.2 |
| 0 2 −1 | 3.2778 | 27.18 | 2 | 109.9 | 2.8 | 19.4 | 2.8 |
| 2 1 2 | 3.1109 | 28.67 | 2 | 135.6 | 3.8 | 17.5 | 2.0 |
| 1 −2 0 | 3.0610 | 29.15 | 2 | 133.4 | 3.6 | 20.2 | 2.6 |
| 2 0 −2 | 3.0463 | 29.29 | 2 | 532.0 | 56.1 | 22.4 | 3.2 |
| 0 0 3 | 3.0342 | 29.41 | 2 | 599.9 | 70.7 | 56.1 | 19.9 |
| 1 3 1 | 3.0340 | 29.42 | 2 | 469.3 | 43.2 | 26.6 | 4.5 |
| 1 1 3 | 3.0001 | 29.76 | 2 | 143.2 | 3.9 | 22.4 | 3.1 |
| 2 −1 0 | 2.9744 | 30.02 | 2 | 131.1 | 3.2 | 16.7 | 1.7 |
| 1 0 −3 | 2.9168 | 30.63 | 2 | 165.7 | 4.9 | 29.5 | 5.1 |
| 1 3 0 | 2.8790 | 31.04 | 2 | 175.1 | 5.4 | 19.4 | 2.1 |
| 1 3 2 | 2.8777 | 31.05 | 2 | 211.2 | 7.8 | 23.9 | 3.3 |
| 2 3 1 | 2.8142 | 31.77 | 2 | 181.8 | 5.5 | 14.2 | 1.1 |
| 0 3 1 | 2.8095 | 31.83 | 2 | 156.5 | 4.1 | 16.7 | 1.5 |
| 1 2 −2 | 2.7389 | 32.67 | 2 | 92.3 | 1.3 | 26.2 | 3.6 |
| 2 3 0 | 2.7186 | 32.92 | 2 | 231.7 | 8.3 | 32.9 | 5.5 |
| 1 0 3 | 2.7178 | 32.93 | 2 | 136.1 | 2.9 | 6.8 | 0.2 |
| 0 3 2 | 2.7132 | 32.99 | 2 | 252.5 | 9.8 | 37.6 | 7.2 |
| 2 3 2 | 2.6598 | 33.67 | 2 | 130.2 | 2.5 | 11.0 | 0.6 |
| 0 3 0 | 2.6567 | 33.71 | 2 | 180.4 | 4.8 | 17.4 | 1.5 |
| 1 1 −3 | 2.6048 | 34.40 | 2 | 69.3 | 0.7 | 21.4 | 2.2 |
| 1 3 −1 | 2.5254 | 35.52 | 2 | 178.9 | 4.2 | 35.3 | 5.6 |
| 1 3 3 | 2.5237 | 35.54 | 2 | 122.8 | 2.0 | 45.9 | 9.4 |
| 3 0 0 | 2.4954 | 35.96 | 2 | 71.9 | 0.7 | 64.1 | 17.9 |
| 2 0 −3 | 2.4833 | 36.14 | 2 | 79.8 | 0.8 | 55.2 | 13.2 |
| 3 0 −1 | 2.4713 | 36.32 | 2 | 223.7 | 6.2 | 24.3 | 2.5 |
| 2 3 −1 | 2.4362 | 36.86 | 2 | 353.1 | 15.0 | 78.7 | 25.8 |
| 0 3 3 | 2.4316 | 36.94 | 2 | 395.6 | 18.7 | 87.0 | 31.4 |
| 0 1 4 | 2.4059 | 37.35 | 2 | 112.1 | 1.5 | 25.2 | 2.6 |
| 3 3 1 | 2.3598 | 38.10 | 2 | 91.4 | 0.9 | 47.8 | 9.0 |
| −1 3 1 | 2.3542 | 38.20 | 2 | 130.8 | 1.9 | 56.5 | 12.5 |
| 2 3 3 | 2.3532 | 38.22 | 2 | 141.2 | 2.2 | 104.6 | 42.7 |
| 0 3 −1 | 2.3518 | 38.24 | 2 | 105.0 | 1.2 | 106.5 | 44.2 |
| 3 0 1 | 2.3467 | 38.32 | 2 | 94.7 | 1.0 | 101.8 | 40.2 |
| 3 3 0 | 2.3209 | 38.77 | 2 | 324.2 | 11.3 | 116.8 | 51.9 |
| −1 3 2 | 2.3149 | 38.87 | 2 | 257.6 | 7.1 | 106.7 | 43.0 |
| 3 0 −2 | 2.2880 | 39.35 | 2 | 162.5 | 2.8 | 38.0 | 5.3 |
| 0 0 4 | 2.2757 | 39.57 | 2 | 5.2 | 0.0 | 54.8 | 11.0 |
| 3 3 2 | 2.2493 | 40.05 | 2 | 403.2 | 16.3 | 14.8 | 0.8 |
| 2 0 3 | 2.2483 | 40.07 | 2 | 120.0 | 1.4 | 26.3 | 2.5 |
| 1 −3 0 | 2.2451 | 40.13 | 2 | 400.4 | 16.0 | 12.3 | 0.5 |
| 1 0 −4 | 2.2414 | 40.20 | 2 | 40.2 | 0.2 | 62.1 | 13.7 |
| 3 3 −1 | 2.1524 | 41.94 | 2 | 488.6 | 21.6 | 142.3 | 66.9 |
| −1 3 3 | 2.1471 | 42.05 | 2 | 465.8 | 19.5 | 139.5 | 63.9 |
| 1 3 −2 | 2.1462 | 42.07 | 2 | 406.7 | 14.9 | 40.7 | 5.4 |
| 1 3 4 | 2.1447 | 42.10 | 2 | 389.5 | 13.6 | 39.3 | 5.1 |
| 1 0 4 | 2.1184 | 42.65 | 2 | 245.1 | 5.2 | 132.0 | 55.8 |
| 2 3 −2 | 2.1044 | 42.94 | 2 | 116.4 | 1.2 | 46.8 | 6.9 |
| 0 3 4 | 2.1010 | 43.02 | 2 | 104.8 | 0.9 | 35.3 | 3.9 |
| 3 0 2 | 2.1002 | 43.03 | 2 | 143.4 | 1.8 | 64.1 | 13.0 |
| 3 3 3 | 2.0419 | 44.33 | 2 | 200.9 | 3.2 | 42.9 | 5.5 |
| 1 −3 1 | 2.0391 | 44.39 | 2 | 168.7 | 2.3 | 38.0 | 4.3 |
| 2 0 −4 | 2.0383 | 44.41 | 2 | 86.0 | 0.6 | 82.6 | 20.4 |
| 3 0 −3 | 2.0309 | 44.58 | 2 | 95.4 | 0.7 | 76.7 | 17.4 |
| 2 3 4 | 2.0246 | 44.73 | 2 | 282.3 | 6.2 | 51.5 | 7.8 |
| 0 3 −2 | 2.0242 | 44.74 | 2 | 254.7 | 5.1 | 46.4 | 6.3 |
| 4 3 1 | 1.9296 | 47.06 | 2 | 195.8 | 2.7 | 60.6 | 9.9 |
| −2 3 1 | 1.9250 | 47.18 | 2 | 206.9 | 3.0 | 60.5 | 9.8 |
| 3 3 −2 | 1.9238 | 47.21 | 2 | 80.8 | 0.5 | 52.8 | 7.5 |
| −1 3 4 | 1.9196 | 47.32 | 2 | 18.0 | 0.0 | 45.6 | 5.6 |
| 4 3 0 | 1.9185 | 47.34 | 2 | 306.7 | 6.5 | 79.0 | 16.7 |
| −2 3 2 | 1.9137 | 47.47 | 2 | 341.8 | 8.0 | 84.7 | 19.1 |
| 4 0 0 | 1.8715 | 48.61 | 2 | 62.5 | 0.3 | 58.6 | 8.8 |
| 4 0 −1 | 1.8710 | 48.63 | 2 | 384.7 | 9.6 | 40.8 | 4.3 |
| 2 0 4 | 1.8626 | 48.86 | 2 | 549.4 | 19.3 | 166.0 | 69.9 |
| 3 0 3 | 1.8381 | 49.55 | 2 | 232.3 | 3.3 | 87.8 | 19.1 |
| 4 3 −1 | 1.8290 | 49.81 | 2 | 144.7 | 1.3 | 65.8 | 10.6 |
| −2 3 3 | 1.8245 | 49.95 | 2 | 186.2 | 2.1 | 76.1 | 14.2 |
| 0 0 5 | 1.8205 | 50.06 | 2 | 103.6 | 0.7 | 49.2 | 5.9 |
| 1 0 −5 | 1.8116 | 50.33 | 2 | 282.7 | 4.8 | 21.5 | 1.1 |
| 2 3 −3 | 1.8040 | 50.55 | 2 | 202.3 | 2.4 | 82.1 | 16.1 |
| 0 3 5 | 1.8016 | 50.63 | 2 | 250.0 | 3.7 | 88.3 | 18.6 |
| 4 0 1 | 1.7976 | 50.75 | 2 | 94.4 | 0.5 | 31.5 | 2.4 |
| 3 0 −4 | 1.7733 | 51.49 | 2 | 318.9 | 5.8 | 12.5 | 0.4 |
| 0 3 −3 | 1.7369 | 52.65 | 2 | 38.6 | 0.1 | 33.4 | 2.5 |
| 2 0 −5 | 1.7066 | 53.66 | 2 | 377.2 | 7.4 | 72.7 | 11.5 |
| 4 3 −2 | 1.6896 | 54.25 | 2 | 103.9 | 0.5 | 38.5 | 3.2 |
| −2 3 4 | 1.6858 | 54.38 | 2 | 146.1 | 1.1 | 44.1 | 4.1 |
| 4 0 2 | 1.6723 | 54.85 | 2 | 424.0 | 8.8 | 66.5 | 9.3 |
| 4 0 −3 | 1.6703 | 54.93 | 2 | 101.3 | 0.5 | 66.7 | 9.3 |
| 5 3 0 | 1.5943 | 57.78 | 2 | 372.8 | 6.1 | 114.5 | 25.3 |
| −3 3 2 | 1.5907 | 57.93 | 2 | 352.9 | 5.4 | 112.3 | 24.3 |
| 3 3 5 | 1.5878 | 58.04 | 2 | 380.7 | 6.3 | 58.7 | 6.6 |
| 1 −3 3 | 1.5869 | 58.08 | 2 | 391.3 | 6.6 | 60.6 | 7.0 |
| 4 3 4 | 1.5731 | 58.64 | 2 | 224.3 | 2.1 | 65.8 | 8.2 |
| 2 −3 2 | 1.5712 | 58.72 | 2 | 220.5 | 2.1 | 65.5 | 8.1 |
| 1 3 −4 | 1.5616 | 59.11 | 2 | 181.2 | 1.4 | 63.5 | 7.5 |
| 1 3 6 | 1.5606 | 59.15 | 2 | 122.6 | 0.6 | 56.1 | 5.9 |
| 2 3 −4 | 1.5563 | 59.33 | 2 | 428.9 | 7.6 | 125.6 | 29.3 |
| 0 3 6 | 1.5545 | 59.41 | 2 | 441.1 | 8.0 | 127.0 | 29.9 |
| 5 3 −1 | 1.5473 | 59.71 | 2 | 115.5 | 0.5 | 62.5 | 7.2 |
| −3 3 3 | 1.5438 | 59.86 | 2 | 97.1 | 0.4 | 58.4 | 6.2 |
| 4 3 −3 | 1.5325 | 60.35 | 2 | 388.6 | 6.0 | 63.2 | 7.2 |
| −2 3 5 | 1.5294 | 60.48 | 2 | 403.9 | 6.4 | 66.3 | 7.9 |
| 4 0 −4 | 1.5232 | 60.76 | 2 | 282.9 | 3.1 | 50.4 | 4.5 |
| 0 0 6 | 1.5171 | 61.03 | 2 | 326.5 | 4.1 | 21.7 | 0.8 |
| 2 6 2 | 1.5170 | 61.03 | 2 | 580.7 | 13.0 | 229.4 | 93.6 |
| 0 3 −4 | 1.5024 | 61.69 | 2 | 195.2 | 1.4 | 55.3 | 5.3 |
| 2 3 6 | 1.5023 | 61.70 | 2 | 231.5 | 2.0 | 61.9 | 6.7 |
| 5 0 −1 | 1.5019 | 61.71 | 2 | 118.3 | 0.5 | 36.4 | 2.3 |
| 3 3 −4 | 1.4886 | 62.33 | 2 | 265.6 | 2.6 | 76.8 | 10.2 |
| −1 3 6 | 1.4863 | 62.43 | 2 | 238.9 | 2.1 | 71.7 | 8.8 |
| 3 6 1 | 1.4729 | 63.06 | 2 | 132.5 | 0.6 | 71.2 | 8.6 |
| 1 6 3 | 1.4712 | 63.15 | 2 | 170.4 | 1.0 | 73.7 | 9.2 |
| 5 3 3 | 1.4658 | 63.41 | 2 | 402.5 | 5.8 | 114.7 | 22.1 |
| 3 −3 1 | 1.4634 | 63.52 | 2 | 394.1 | 5.5 | 114.3 | 21.9 |
| 2 0 −6 | 1.4584 | 63.77 | 2 | 157.1 | 0.9 | 56.4 | 5.3 |
| 1 6 4 | 1.4208 | 65.66 | 2 | 178.6 | 1.1 | 35.3 | 2.0 |
| 4 3 5 | 1.4177 | 65.83 | 2 | 155.6 | 0.8 | 45.1 | 3.2 |
| 2 −3 3 | 1.4164 | 65.89 | 2 | 145.6 | 0.7 | 42.6 | 2.9 |
| 3 6 4 | 1.4053 | 66.48 | 2 | 165.5 | 0.9 | 56.0 | 4.9 |
| 1 6 0 | 1.4047 | 66.51 | 2 | 153.0 | 0.8 | 51.9 | 4.2 |
| 3 0 5 | 1.4046 | 66.52 | 2 | 67.0 | 0.1 | 46.3 | 3.4 |
| 5 0 −3 | 1.4001 | 66.76 | 2 | 378.2 | 4.6 | 147.5 | 34.0 |
| 3 3 6 | 1.3985 | 66.84 | 2 | 62.1 | 0.1 | 36.1 | 2.0 |
| 1 −3 4 | 1.3981 | 66.87 | 2 | 88.3 | 0.2 | 41.5 | 2.7 |
| 4 6 3 | 1.3825 | 67.72 | 2 | 417.9 | 5.4 | 72.7 | 8.1 |
| 0 6 1 | 1.3806 | 67.83 | 2 | 415.7 | 5.3 | 71.9 | 7.9 |
| 4 0 −5 | 1.3765 | 68.06 | 2 | 160.1 | 0.8 | 63.7 | 6.2 |
| 5 3 4 | 1.3637 | 68.79 | 2 | 178.2 | 0.9 | 118.4 | 21.0 |
| 3 −3 2 | 1.3619 | 68.89 | 2 | 141.9 | 0.6 | 111.8 | 18.7 |
| 4 6 0 | 1.3593 | 69.04 | 2 | 370.8 | 4.1 | 16.1 | 0.4 |
| 2 3 −5 | 1.3576 | 69.14 | 2 | 136.4 | 0.6 | 120.1 | 21.5 |
| 1 3 −5 | 1.3573 | 69.15 | 2 | 259.3 | 2.0 | 61.5 | 5.6 |
| 2 6 −1 | 1.3573 | 69.16 | 2 | 415.2 | 5.1 | 50.3 | 3.8 |
| 0 6 4 | 1.3566 | 69.19 | 2 | 336.8 | 3.4 | 11.1 | 0.2 |
| 1 3 7 | 1.3565 | 69.20 | 2 | 234.4 | 1.6 | 55.8 | 4.6 |
| 2 6 5 | 1.3565 | 69.20 | 2 | 377.1 | 4.2 | 40.8 | 2.5 |
| 0 3 7 | 1.3563 | 69.22 | 2 | 176.5 | 0.9 | 129.3 | 24.9 |
| 6 3 0 | 1.3474 | 69.74 | 2 | 96.4 | 0.3 | 83.8 | 10.3 |
| −4 3 2 | 1.3447 | 69.90 | 2 | 103.4 | 0.3 | 77.6 | 8.8 |
| 6 3 1 | 1.3439 | 69.94 | 2 | 245.8 | 1.7 | 61.0 | 5.5 |

### Limits

As a test, six supercells were drawn from the harmonic phonons' own distribution of displacements, with zero-point motion. This is the rms force that the harmonic constants miss in them, as a share of the whole, at the first of 100, 300 and 600 K where it passes 40%. The test's supercell is smaller than the phonons', and has harmonic constants of its own. A large share need not shift an element's mean frequency much.

| T (K) | All atoms of S23 | Li | O | Rb | Ag | Sb | Tl |
| --- | --- | --- | --- | --- | --- | --- | --- |
| 300 | 26% | 41% | 23% | 27% | 79% | 23% | 40% |

Texture, absorption, anomalous scattering and diffuse scattering are left out. No thermal expansion could be calculated for S23, so its cell is the static one, and a warm sample's lines would shift. For Ag in S23 79% of the rms force isn't harmonic at 300 K, so that element's motion is rough from there. No separate long-range electric term is added to the phonons, so the splitting of longitudinal from transverse optical modes is missing at Γ and rough near it.

## Local structure and the atoms' vibrations of polymorph S23

The phonons here are calculated in the learned interatomic potential that was used for the structure search.

Total scattering and X-ray absorption fine structure see distances between atoms, blurred by vibration. Neighbours tend to move together, so the blur is less than their separate motions would give. For two atoms joined by the unit vector d, the mean square relative displacement is σ² = d·U₁·d + d·U₂·d − 2⟨(d·u₁)(d·u₂)⟩, where U is an atom's own mean square displacement and the last term is summed over all the phonons with their phases.

### Polymorph S23

The phonons are the learned potential's, from a supercell of 2970 atoms and a mesh of 8×8×6 wave vectors. Distances are those of its static structure, with no thermal expansion.

#### Near contacts

Each row is a set of contacts that symmetry makes equal, in the first shell of its two elements. Two elements are listed if their shortest distance is within 1.25 times the larger of their nearest-neighbour distances. A shell ends at the widest gap in their distances that begins within 1.35 times the shortest. σ² is in Å². The last column is the share of the two atoms' separate motion at 300 K that their moving together removes.

| Pair | Length (Å) | In the primitive cell | σ² at 20 K | σ² at 100 K | σ² at 200 K | σ² at 300 K | σ² at 450 K | σ² at 600 K | Correlation |
| --- | --- | --- | --- | --- | --- | --- | --- | --- | --- |
| Li–O | 1.903 | 1 | 0.0074 | 0.0076 | 0.0084 | 0.0100 | 0.0129 | 0.0162 | 61% |
| Li–O | 1.928 | 1 | 0.0081 | 0.0084 | 0.0096 | 0.0117 | 0.0155 | 0.0196 | 58% |
| Li–O | 1.947 | 1 | 0.0083 | 0.0086 | 0.0098 | 0.0119 | 0.0158 | 0.0200 | 51% |
| Li–O | 1.957 | 1 | 0.0081 | 0.0083 | 0.0093 | 0.0112 | 0.0148 | 0.0187 | 46% |
| Li–O | 1.959 | 1 | 0.0079 | 0.0081 | 0.0091 | 0.0108 | 0.0142 | 0.0179 | 45% |
| Li–O | 1.966 | 1 | 0.0088 | 0.0092 | 0.0107 | 0.0132 | 0.0177 | 0.0226 | 49% |
| Rb–O | 2.686 | 1 | 0.0036 | 0.0046 | 0.0068 | 0.0092 | 0.0131 | 0.0171 | 44% |
| Rb–O | 2.696 | 1 | 0.0036 | 0.0045 | 0.0065 | 0.0088 | 0.0125 | 0.0163 | 46% |
| Rb–O | 2.787 | 1 | 0.0043 | 0.0059 | 0.0090 | 0.0125 | 0.0180 | 0.0237 | 36% |
| Rb–O | 2.814 | 1 | 0.0043 | 0.0065 | 0.0104 | 0.0146 | 0.0211 | 0.0278 | 30% |
| Rb–O | 2.817 | 1 | 0.0043 | 0.0055 | 0.0082 | 0.0113 | 0.0163 | 0.0213 | 35% |
| Rb–O | 2.819 | 1 | 0.0043 | 0.0056 | 0.0084 | 0.0116 | 0.0167 | 0.0219 | 35% |
| Rb–O | 2.832 | 1 | 0.0045 | 0.0072 | 0.0116 | 0.0165 | 0.0240 | 0.0316 | 38% |
| Rb–O | 2.833 | 1 | 0.0043 | 0.0058 | 0.0089 | 0.0123 | 0.0177 | 0.0232 | 30% |
| Rb–O | 2.880 | 1 | 0.0047 | 0.0077 | 0.0128 | 0.0182 | 0.0266 | 0.0351 | 33% |
| Rb–O | 2.893 | 1 | 0.0050 | 0.0073 | 0.0118 | 0.0166 | 0.0242 | 0.0318 | 28% |
| Rb–O | 2.909 | 1 | 0.0042 | 0.0061 | 0.0096 | 0.0134 | 0.0194 | 0.0255 | 22% |
| Rb–O | 2.924 | 1 | 0.0044 | 0.0068 | 0.0110 | 0.0155 | 0.0224 | 0.0296 | 20% |
| Rb–O | 2.942 | 1 | 0.0069 | 0.0098 | 0.0160 | 0.0228 | 0.0334 | 0.0441 | 40% |
| Rb–O | 2.944 | 1 | 0.0043 | 0.0064 | 0.0102 | 0.0143 | 0.0208 | 0.0273 | 19% |
| Rb–O | 2.966 | 1 | 0.0046 | 0.0069 | 0.0111 | 0.0157 | 0.0228 | 0.0300 | 21% |
| Rb–O | 3.004 | 1 | 0.0048 | 0.0071 | 0.0112 | 0.0158 | 0.0230 | 0.0303 | 15% |
| Rb–O | 3.016 | 1 | 0.0049 | 0.0074 | 0.0120 | 0.0170 | 0.0248 | 0.0326 | 19% |
| Rb–O | 3.029 | 1 | 0.0047 | 0.0072 | 0.0118 | 0.0167 | 0.0242 | 0.0320 | 18% |
| Rb–O | 3.060 | 1 | 0.0050 | 0.0076 | 0.0122 | 0.0173 | 0.0252 | 0.0333 | 15% |
| Rb–O | 3.068 | 1 | 0.0047 | 0.0067 | 0.0106 | 0.0149 | 0.0217 | 0.0285 | 18% |
| Rb–O | 3.068 | 1 | 0.0048 | 0.0068 | 0.0107 | 0.0150 | 0.0218 | 0.0287 | 17% |
| Rb–O | 3.211 | 1 | 0.0074 | 0.0108 | 0.0180 | 0.0258 | 0.0379 | 0.0502 | 14% |
| Rb–O | 3.264 | 1 | 0.0050 | 0.0078 | 0.0129 | 0.0184 | 0.0268 | 0.0354 | 10% |
| Rb–O | 3.266 | 1 | 0.0052 | 0.0086 | 0.0146 | 0.0209 | 0.0305 | 0.0404 | 9% |
| Rb–O | 3.375 | 1 | 0.0081 | 0.0124 | 0.0211 | 0.0305 | 0.0449 | 0.0594 | 5% |
| Rb–O | 3.475 | 1 | 0.0073 | 0.0152 | 0.0272 | 0.0398 | 0.0589 | 0.0781 | −5% |
| Rb–O | 3.560 | 1 | 0.0065 | 0.0137 | 0.0244 | 0.0355 | 0.0525 | 0.0696 | −6% |
| Ag–O | 2.241 | 1 | 0.0032 | 0.0034 | 0.0043 | 0.0055 | 0.0075 | 0.0096 | 59% |
| Ag–O | 2.252 | 1 | 0.0033 | 0.0038 | 0.0050 | 0.0065 | 0.0091 | 0.0118 | 53% |
| Ag–O | 2.303 | 1 | 0.0042 | 0.0074 | 0.0120 | 0.0170 | 0.0248 | 0.0327 | 41% |
| Ag–O | 2.349 | 1 | 0.0041 | 0.0061 | 0.0093 | 0.0130 | 0.0187 | 0.0246 | 37% |
| Ag–O | 2.540 | 1 | 0.0059 | 0.0100 | 0.0169 | 0.0243 | 0.0357 | 0.0472 | 23% |
| Ag–O | 2.548 | 1 | 0.0060 | 0.0106 | 0.0181 | 0.0261 | 0.0384 | 0.0509 | 26% |
| Ag–O | 2.599 | 1 | 0.0085 | 0.0223 | 0.0415 | 0.0612 | 0.0910 | 0.1210 | 12% |
| Ag–O | 2.613 | 1 | 0.0089 | 0.0242 | 0.0451 | 0.0666 | 0.0992 | 0.1319 | 9% |
| Ag–O | 2.769 | 1 | 0.0111 | 0.0350 | 0.0669 | 0.0993 | 0.1482 | 0.1972 | 4% |
| Ag–O | 2.826 | 1 | 0.0089 | 0.0221 | 0.0410 | 0.0603 | 0.0897 | 0.1193 | 7% |
| Ag–O | 2.861 | 1 | 0.0106 | 0.0323 | 0.0615 | 0.0911 | 0.1359 | 0.1809 | 1% |
| Ag–O | 2.916 | 1 | 0.0069 | 0.0147 | 0.0264 | 0.0385 | 0.0570 | 0.0756 | 8% |
| Ag–O | 2.933 | 1 | 0.0074 | 0.0168 | 0.0305 | 0.0447 | 0.0663 | 0.0881 | 1% |
| Ag–O | 2.975 | 1 | 0.0166 | 0.0600 | 0.1167 | 0.1739 | 0.2601 | 0.3465 | 0% |
| Sb–O | 1.928 | 1 | 0.0017 | 0.0018 | 0.0019 | 0.0022 | 0.0027 | 0.0032 | 72% |
| Sb–O | 1.930 | 1 | 0.0017 | 0.0018 | 0.0019 | 0.0021 | 0.0026 | 0.0031 | 72% |
| Sb–O | 1.945 | 1 | 0.0019 | 0.0019 | 0.0021 | 0.0023 | 0.0029 | 0.0035 | 77% |
| Sb–O | 1.948 | 1 | 0.0018 | 0.0018 | 0.0020 | 0.0023 | 0.0029 | 0.0035 | 70% |
| Sb–O | 1.948 | 1 | 0.0018 | 0.0019 | 0.0021 | 0.0024 | 0.0030 | 0.0036 | 68% |
| Sb–O | 1.953 | 1 | 0.0019 | 0.0019 | 0.0021 | 0.0024 | 0.0029 | 0.0036 | 71% |
| Sb–O | 1.954 | 1 | 0.0018 | 0.0019 | 0.0021 | 0.0024 | 0.0030 | 0.0037 | 68% |
| Sb–O | 1.960 | 1 | 0.0019 | 0.0020 | 0.0022 | 0.0025 | 0.0031 | 0.0038 | 69% |
| Sb–O | 1.968 | 1 | 0.0021 | 0.0021 | 0.0022 | 0.0025 | 0.0030 | 0.0037 | 74% |
| Sb–O | 1.969 | 1 | 0.0020 | 0.0020 | 0.0022 | 0.0025 | 0.0031 | 0.0039 | 69% |
| Sb–O | 1.969 | 1 | 0.0020 | 0.0020 | 0.0022 | 0.0025 | 0.0032 | 0.0039 | 74% |
| Sb–O | 1.972 | 1 | 0.0021 | 0.0021 | 0.0022 | 0.0025 | 0.0031 | 0.0037 | 77% |
| Sb–O | 1.976 | 1 | 0.0019 | 0.0020 | 0.0023 | 0.0027 | 0.0035 | 0.0043 | 64% |
| Sb–O | 1.976 | 1 | 0.0021 | 0.0021 | 0.0022 | 0.0025 | 0.0031 | 0.0037 | 76% |
| Sb–O | 1.980 | 1 | 0.0021 | 0.0021 | 0.0022 | 0.0025 | 0.0031 | 0.0038 | 75% |
| Sb–O | 1.981 | 1 | 0.0021 | 0.0022 | 0.0023 | 0.0026 | 0.0032 | 0.0039 | 76% |
| Sb–O | 1.984 | 1 | 0.0021 | 0.0021 | 0.0023 | 0.0027 | 0.0034 | 0.0041 | 68% |
| Sb–O | 1.986 | 1 | 0.0020 | 0.0021 | 0.0024 | 0.0027 | 0.0034 | 0.0043 | 66% |
| Sb–O | 1.986 | 1 | 0.0022 | 0.0022 | 0.0023 | 0.0026 | 0.0033 | 0.0040 | 75% |
| Sb–O | 1.986 | 1 | 0.0022 | 0.0022 | 0.0023 | 0.0026 | 0.0033 | 0.0040 | 74% |
| Sb–O | 1.987 | 1 | 0.0022 | 0.0022 | 0.0023 | 0.0026 | 0.0033 | 0.0040 | 75% |
| Sb–O | 1.987 | 1 | 0.0021 | 0.0021 | 0.0023 | 0.0027 | 0.0034 | 0.0042 | 73% |
| Sb–O | 1.987 | 1 | 0.0021 | 0.0021 | 0.0023 | 0.0026 | 0.0033 | 0.0041 | 68% |
| Sb–O | 1.987 | 1 | 0.0022 | 0.0022 | 0.0024 | 0.0027 | 0.0033 | 0.0041 | 73% |
| Sb–O | 1.989 | 1 | 0.0022 | 0.0022 | 0.0024 | 0.0027 | 0.0034 | 0.0041 | 72% |
| Sb–O | 1.990 | 1 | 0.0022 | 0.0022 | 0.0024 | 0.0027 | 0.0034 | 0.0042 | 71% |
| Sb–O | 1.992 | 1 | 0.0022 | 0.0022 | 0.0024 | 0.0027 | 0.0033 | 0.0041 | 73% |
| Sb–O | 1.992 | 1 | 0.0022 | 0.0022 | 0.0024 | 0.0027 | 0.0034 | 0.0041 | 71% |
| Sb–O | 1.992 | 1 | 0.0022 | 0.0022 | 0.0024 | 0.0027 | 0.0034 | 0.0042 | 73% |
| Sb–O | 1.993 | 1 | 0.0021 | 0.0022 | 0.0024 | 0.0028 | 0.0035 | 0.0044 | 73% |
| Sb–O | 1.994 | 1 | 0.0022 | 0.0022 | 0.0024 | 0.0027 | 0.0034 | 0.0042 | 72% |
| Sb–O | 1.995 | 1 | 0.0022 | 0.0023 | 0.0024 | 0.0027 | 0.0034 | 0.0042 | 75% |
| Sb–O | 1.996 | 1 | 0.0022 | 0.0022 | 0.0024 | 0.0027 | 0.0033 | 0.0041 | 72% |
| Sb–O | 1.996 | 1 | 0.0022 | 0.0023 | 0.0024 | 0.0027 | 0.0034 | 0.0042 | 72% |
| Sb–O | 1.997 | 1 | 0.0022 | 0.0023 | 0.0024 | 0.0028 | 0.0035 | 0.0043 | 73% |
| Sb–O | 1.997 | 1 | 0.0022 | 0.0023 | 0.0024 | 0.0028 | 0.0035 | 0.0043 | 73% |
| Sb–O | 1.999 | 1 | 0.0021 | 0.0022 | 0.0025 | 0.0029 | 0.0036 | 0.0045 | 71% |
| Sb–O | 1.999 | 1 | 0.0022 | 0.0023 | 0.0024 | 0.0027 | 0.0034 | 0.0042 | 74% |
| Sb–O | 2.003 | 1 | 0.0022 | 0.0023 | 0.0024 | 0.0028 | 0.0035 | 0.0043 | 71% |
| Sb–O | 2.005 | 1 | 0.0023 | 0.0023 | 0.0025 | 0.0029 | 0.0036 | 0.0044 | 73% |
| Sb–O | 2.007 | 1 | 0.0022 | 0.0022 | 0.0024 | 0.0028 | 0.0035 | 0.0043 | 73% |
| Sb–O | 2.008 | 1 | 0.0023 | 0.0023 | 0.0025 | 0.0028 | 0.0036 | 0.0044 | 72% |
| Sb–O | 2.013 | 1 | 0.0022 | 0.0022 | 0.0025 | 0.0029 | 0.0038 | 0.0047 | 71% |
| Sb–O | 2.015 | 1 | 0.0024 | 0.0024 | 0.0026 | 0.0031 | 0.0039 | 0.0048 | 71% |
| Sb–O | 2.016 | 1 | 0.0024 | 0.0024 | 0.0026 | 0.0030 | 0.0038 | 0.0047 | 70% |
| Sb–O | 2.016 | 1 | 0.0023 | 0.0023 | 0.0025 | 0.0029 | 0.0037 | 0.0045 | 71% |
| Sb–O | 2.018 | 1 | 0.0024 | 0.0024 | 0.0027 | 0.0031 | 0.0040 | 0.0049 | 71% |
| Sb–O | 2.018 | 1 | 0.0024 | 0.0024 | 0.0026 | 0.0030 | 0.0038 | 0.0048 | 73% |
| Sb–O | 2.023 | 1 | 0.0024 | 0.0024 | 0.0026 | 0.0030 | 0.0038 | 0.0048 | 68% |
| Sb–O | 2.030 | 1 | 0.0024 | 0.0024 | 0.0027 | 0.0031 | 0.0039 | 0.0049 | 68% |
| Sb–O | 2.034 | 1 | 0.0025 | 0.0025 | 0.0027 | 0.0032 | 0.0041 | 0.0052 | 72% |
| Sb–O | 2.035 | 1 | 0.0025 | 0.0025 | 0.0028 | 0.0032 | 0.0041 | 0.0052 | 71% |
| Sb–O | 2.042 | 1 | 0.0025 | 0.0026 | 0.0029 | 0.0034 | 0.0044 | 0.0055 | 68% |
| Sb–O | 2.051 | 1 | 0.0026 | 0.0026 | 0.0030 | 0.0035 | 0.0046 | 0.0057 | 70% |
| Tl–O | 2.593 | 1 | 0.0042 | 0.0072 | 0.0120 | 0.0170 | 0.0248 | 0.0328 | 33% |
| Tl–O | 2.610 | 1 | 0.0037 | 0.0068 | 0.0115 | 0.0164 | 0.0239 | 0.0316 | 31% |
| Tl–O | 2.618 | 1 | 0.0060 | 0.0091 | 0.0149 | 0.0213 | 0.0312 | 0.0413 | 47% |
| Tl–O | 2.654 | 1 | 0.0061 | 0.0093 | 0.0153 | 0.0219 | 0.0321 | 0.0424 | 41% |
| Tl–O | 2.707 | 1 | 0.0041 | 0.0082 | 0.0143 | 0.0205 | 0.0301 | 0.0399 | 17% |
| Tl–O | 2.725 | 1 | 0.0043 | 0.0074 | 0.0122 | 0.0174 | 0.0253 | 0.0334 | 19% |
| Tl–O | 2.785 | 1 | 0.0042 | 0.0087 | 0.0152 | 0.0219 | 0.0322 | 0.0426 | 17% |
| Tl–O | 2.866 | 1 | 0.0043 | 0.0075 | 0.0125 | 0.0178 | 0.0260 | 0.0343 | 13% |
| Tl–O | 2.871 | 1 | 0.0042 | 0.0080 | 0.0138 | 0.0198 | 0.0291 | 0.0384 | 17% |
| Tl–O | 2.880 | 1 | 0.0049 | 0.0091 | 0.0156 | 0.0225 | 0.0330 | 0.0436 | 14% |
| Tl–O | 2.978 | 1 | 0.0053 | 0.0101 | 0.0175 | 0.0252 | 0.0371 | 0.0492 | 8% |
| Tl–O | 2.983 | 1 | 0.0058 | 0.0126 | 0.0225 | 0.0328 | 0.0485 | 0.0644 | 4% |
| Tl–O | 3.072 | 1 | 0.0049 | 0.0090 | 0.0154 | 0.0221 | 0.0325 | 0.0429 | 6% |
| Tl–O | 3.203 | 1 | 0.0050 | 0.0095 | 0.0164 | 0.0237 | 0.0348 | 0.0461 | 8% |
| Rb–Tl | 3.099 | 1 | 0.0022 | 0.0033 | 0.0056 | 0.0081 | 0.0120 | 0.0159 | 71% |
| Rb–Tl | 3.162 | 1 | 0.0023 | 0.0036 | 0.0063 | 0.0091 | 0.0135 | 0.0179 | 70% |
| Rb–Tl | 3.523 | 1 | 0.0032 | 0.0064 | 0.0119 | 0.0175 | 0.0261 | 0.0347 | 40% |
| Rb–Tl | 3.580 | 1 | 0.0034 | 0.0068 | 0.0127 | 0.0187 | 0.0279 | 0.0371 | 38% |
| Tl–Tl | 2.993 | 1 | 0.0017 | 0.0030 | 0.0054 | 0.0079 | 0.0117 | 0.0155 | 78% |

Where a shell is narrow, a measurement sees its thermal σ² and the static variance of its lengths added together. By kind, and split at any gap of over 0.2 Å, these are:

| Pair | Contacts in the primitive cell | Mean length (Å) | Static variance (Å²) | Thermal σ² at 20 K (Å²) | At 300 K | Range of lengths (Å) | Range of σ² at 300 K |
| --- | --- | --- | --- | --- | --- | --- | --- |
| Li–O | 6 | 1.943 | 0.0005 | 0.0081 | 0.0115 | 1.903 to 1.966 | 0.0100 to 0.0132 |
| Rb–O | 27 | 3.005 | 0.0489 | 0.0050 | 0.0178 | 2.686 to 3.560 | 0.0088 to 0.0398 |
| Ag–O | 14 | 2.623 | 0.0642 | 0.0075 | 0.0520 | 2.241 to 2.975 | 0.0055 to 0.1739 |
| Sb–O | 54 | 1.991 | 0.0007 | 0.0022 | 0.0027 | 1.928 to 2.051 | 0.0021 to 0.0035 |
| Tl–O | 14 | 2.825 | 0.0326 | 0.0048 | 0.0215 | 2.593 to 3.203 | 0.0164 to 0.0328 |
| Rb–Tl from 3.10 Å | 2 | 3.131 | 0.0010 | 0.0022 | 0.0086 | 3.099 to 3.162 | 0.0081 to 0.0091 |
| Rb–Tl from 3.52 Å | 2 | 3.551 | 0.0008 | 0.0033 | 0.0181 | 3.523 to 3.580 | 0.0175 to 0.0187 |
| Tl–Tl | 1 | 2.993 | 0.0000 | 0.0017 | 0.0079 | 2.993 to 2.993 | 0.0079 to 0.0079 |

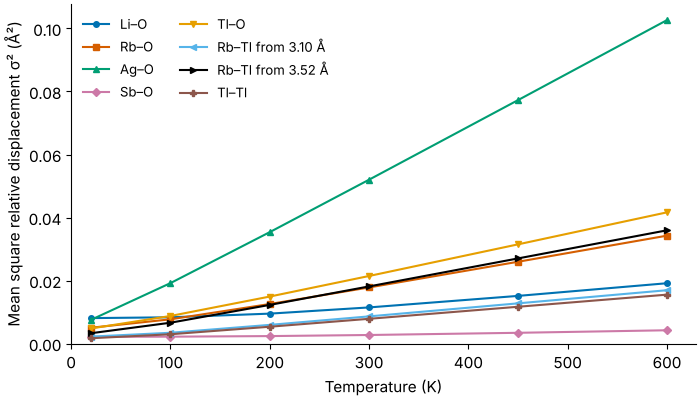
The mean σ² of each kind of near contact in S23. A stiff bond has a small value that rises slowly.

#### Pair distribution

Every pair within 13.5 Å adds a Gaussian of variance σ² at its distance. With ρᵢⱼ(r) the pairs of two elements per Å and per atom, each counted from both of its atoms, ρ the atoms per Å³ and w an element's weight, G(r) = Σ wᵢ·wⱼ·ρᵢⱼ(r)/(⟨w⟩²·r) − 4πr·ρ. Here ρ = 1/13.706. For X-rays w is taken as the atomic number, and for neutrons it is the natural element's scattering length in pymatgen's table. That length is negative for Li, whose pairs with the other elements give negative peaks. At 300 K, in 1/Å²:

| r (Å) | X-rays | neutrons |
| --- | --- | --- |
| 1.20 | −1.10 | −1.10 |
| 1.30 | −1.19 | −1.19 |
| 1.40 | −1.28 | −1.28 |
| 1.50 | −1.38 | −1.38 |
| 1.60 | −1.47 | −1.47 |
| 1.70 | −1.56 | −1.57 |
| 1.80 | −1.62 | −1.70 |
| 1.90 | 0.25 | 0.75 |
| 2.00 | 4.25 | 6.21 |
| 2.10 | −0.83 | −0.52 |
| 2.20 | −1.79 | −1.72 |
| 2.30 | −1.84 | −1.73 |
| 2.40 | −1.92 | −1.82 |
| 2.50 | −1.85 | −1.46 |
| 2.60 | −1.53 | 0.45 |
| 2.70 | −1.17 | 2.52 |
| 2.80 | −0.90 | 3.26 |
| 2.90 | −0.27 | 3.11 |
| 3.00 | 4.82 | 2.88 |
| 3.10 | 0.07 | 0.13 |
| 3.20 | −1.39 | −1.49 |
| 3.30 | −0.88 | −1.88 |
| 3.40 | 0.73 | −1.50 |
| 3.50 | 2.48 | −0.37 |
| 3.60 | 3.47 | 0.57 |
| 3.70 | 2.57 | −0.25 |
| 3.80 | 0.61 | −1.01 |
| 3.90 | −0.37 | −0.43 |
| 4.00 | −1.31 | −0.25 |
| 4.10 | −1.58 | −1.28 |
| 4.20 | −1.34 | −1.39 |
| 4.30 | −0.86 | −1.07 |
| 4.40 | −0.05 | −0.43 |
| 4.50 | 0.64 | 0.02 |
| 4.60 | 1.06 | −0.05 |
| 4.70 | 3.00 | 0.92 |
| 4.80 | 3.29 | 0.87 |
| 4.90 | 1.88 | 1.10 |
| 5.00 | −0.40 | 1.61 |
| 5.10 | −1.38 | 1.66 |
| 5.20 | −1.70 | 0.99 |
| 5.30 | −1.90 | 0.36 |
| 5.40 | −1.98 | −0.08 |
| 5.50 | −2.04 | −0.72 |
| 5.60 | −1.99 | −1.17 |
| 5.70 | −1.66 | −1.19 |
| 5.80 | −1.28 | −1.06 |
| 5.90 | −1.16 | −1.06 |
| 6.00 | 0.64 | −0.35 |
| 6.10 | −0.12 | −0.40 |
| 6.20 | −0.84 | −0.43 |
| 6.30 | −0.24 | 0.44 |
| 6.40 | 0.24 | 0.71 |
| 6.50 | 0.76 | 0.30 |
| 6.60 | 1.30 | −0.11 |
| 6.70 | 1.17 | −0.51 |
| 6.80 | 0.80 | −0.35 |
| 6.90 | 0.38 | −0.32 |
| 7.00 | 0.86 | −0.39 |
| 7.10 | 2.14 | −0.28 |
| 7.20 | 1.27 | −0.34 |
| 7.30 | 0.25 | −0.04 |
| 7.40 | 0.55 | 0.85 |
| 7.50 | 0.56 | 1.44 |
| 7.60 | 0.07 | 1.42 |
| 7.70 | −0.49 | 0.89 |
| 7.80 | −1.10 | 0.40 |
| 7.90 | −0.84 | 0.54 |
| 8.00 | 0.87 | 0.83 |

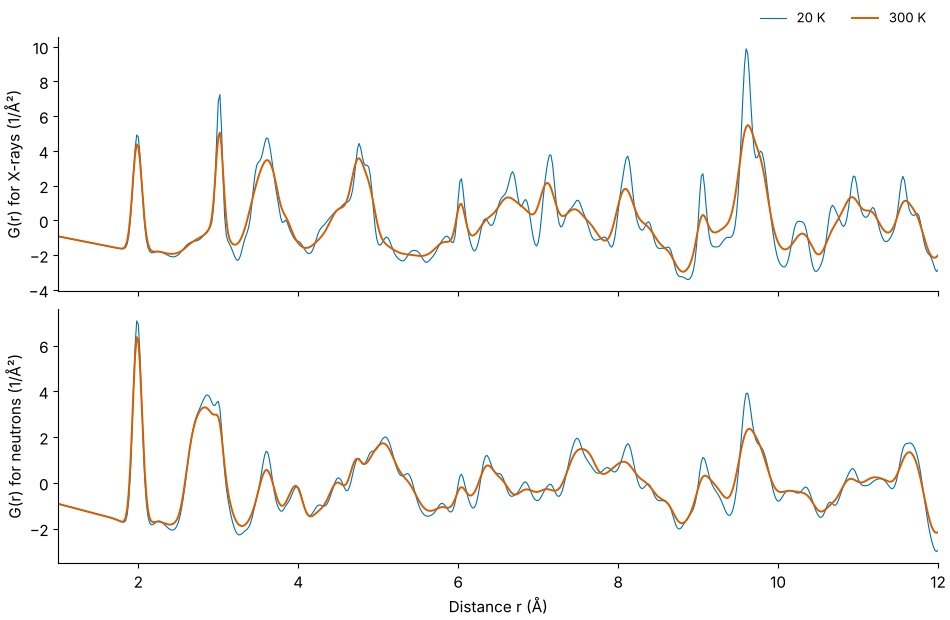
The reduced pair distribution function of S23 at 20 and 300 K, weighted for X-rays and for neutrons. The peaks' widths come from harmonic vibration alone, with no instrument's blur.

#### Kinetic energies and isotopes

An atom's kinetic energy K is half of its share of every mode's energy, and its mean force constant is its mass times its mean square angular frequency. K exceeds the classical 3kT/2 by an amount that, when hot, goes as the force constant over the mass, so among one element's sites the stiffest draws the heavy isotopes most. Modes too soft to count elsewhere are given their classical energy here. For a nominal isotope one unit heavier than the element's mean mass m, whether or not it has one, ln β = (K/kT − 3/2)/(m + 1), to first order in the mass. For the first site below at 300 K that is (49.871/25.852 − 1.5)/(6.94 + 1) = 54.04×10⁻³. Between two phases at equilibrium the difference of their 1000 ln β is the vibrational part of the fractionation, per thousand. In the heaviest elements the nucleus's size matters more.

| Element | Atoms | Nearest neighbour (Å) | K at 20 K (meV) | K at 300 K | K at 600 K | Force constant (N/m) | 1000 ln β at 300 K | At 600 K |
| --- | --- | --- | --- | --- | --- | --- | --- | --- |
| Li | 1 | 1.947 | 35.476 | 49.871 | 83.417 | 66 | 54.04 | 14.28 |
| Li | 1 | 1.903 | 36.948 | 50.810 | 83.940 | 72 | 58.61 | 15.55 |
| O | 1 | 1.959 | 44.182 | 55.192 | 86.406 | 231 | 37.35 | 10.07 |
| O | 1 | 2.042 | 39.923 | 52.579 | 84.934 | 192 | 31.40 | 8.39 |
| O | 1 | 1.954 | 38.890 | 53.765 | 85.919 | 222 | 34.10 | 9.51 |
| O | 1 | 2.015 | 41.261 | 53.581 | 85.514 | 207 | 33.69 | 9.05 |
| O | 1 | 1.957 | 45.503 | 56.155 | 86.969 | 246 | 39.54 | 10.71 |
| O | 1 | 1.903 | 43.680 | 55.720 | 86.868 | 245 | 38.55 | 10.59 |
| O | 1 | 1.981 | 43.545 | 55.044 | 86.351 | 230 | 37.01 | 10.01 |
| O | 1 | 1.992 | 42.934 | 54.557 | 86.065 | 222 | 35.91 | 9.68 |
| O | 1 | 1.945 | 42.701 | 55.647 | 86.940 | 248 | 38.39 | 10.68 |
| O | 1 | 1.992 | 43.214 | 54.861 | 86.255 | 227 | 36.60 | 9.90 |
| O | 1 | 2.016 | 43.413 | 54.546 | 86.022 | 220 | 35.88 | 9.63 |
| O | 1 | 1.930 | 39.604 | 54.788 | 86.620 | 242 | 36.43 | 10.31 |
| O | 1 | 2.008 | 43.774 | 54.846 | 86.198 | 225 | 36.56 | 9.83 |
| O | 1 | 1.989 | 43.628 | 55.097 | 86.386 | 231 | 37.13 | 10.05 |
| O | 1 | 1.928 | 42.848 | 55.183 | 86.557 | 237 | 37.33 | 10.24 |
| O | 1 | 1.972 | 43.468 | 55.104 | 86.396 | 231 | 37.15 | 10.06 |
| O | 1 | 1.986 | 43.254 | 54.762 | 86.181 | 225 | 36.37 | 9.81 |
| O | 1 | 1.966 | 42.951 | 55.165 | 86.537 | 236 | 37.29 | 10.22 |
| O | 1 | 1.987 | 42.894 | 54.690 | 86.161 | 225 | 36.21 | 9.79 |
| O | 1 | 2.018 | 42.912 | 54.218 | 85.836 | 216 | 35.13 | 9.42 |
| O | 1 | 1.928 | 40.164 | 55.057 | 86.779 | 246 | 37.04 | 10.49 |
| O | 1 | 1.996 | 44.926 | 55.669 | 86.678 | 238 | 38.44 | 10.38 |
| O | 1 | 1.968 | 44.886 | 56.091 | 86.978 | 247 | 39.40 | 10.72 |
| O | 1 | 1.960 | 42.316 | 55.276 | 86.707 | 242 | 37.54 | 10.41 |
| O | 1 | 1.976 | 43.756 | 55.243 | 86.472 | 233 | 37.47 | 10.14 |
| O | 1 | 1.986 | 43.702 | 55.054 | 86.350 | 230 | 37.04 | 10.01 |
| O | 1 | 1.947 | 43.134 | 55.263 | 86.585 | 237 | 37.51 | 10.27 |
| Rb | 1 | 2.696 | 9.012 | 39.556 | 77.948 | 53 | 0.35 | 0.09 |
| Rb | 1 | 2.686 | 9.239 | 39.589 | 77.965 | 56 | 0.36 | 0.09 |
| Rb | 1 | 2.814 | 9.849 | 39.738 | 78.040 | 66 | 0.43 | 0.11 |
| Ag | 1 | 2.252 | 7.913 | 39.592 | 77.970 | 71 | 0.29 | 0.07 |
| Ag | 1 | 2.241 | 8.244 | 39.603 | 77.975 | 72 | 0.29 | 0.07 |
| Sb | 1 | 1.976 | 22.249 | 44.305 | 80.472 | 574 | 1.74 | 0.46 |
| Sb | 1 | 1.954 | 22.298 | 44.325 | 80.484 | 577 | 1.75 | 0.46 |
| Sb | 1 | 1.945 | 22.324 | 44.402 | 80.529 | 586 | 1.77 | 0.47 |
| Sb | 1 | 1.948 | 22.469 | 44.381 | 80.514 | 583 | 1.77 | 0.47 |
| Sb | 1 | 1.930 | 22.288 | 44.319 | 80.480 | 576 | 1.75 | 0.46 |
| Sb | 1 | 1.987 | 22.219 | 44.370 | 80.510 | 582 | 1.76 | 0.47 |
| Sb | 1 | 1.948 | 22.251 | 44.292 | 80.464 | 573 | 1.74 | 0.46 |
| Sb | 1 | 1.928 | 22.657 | 44.460 | 80.560 | 592 | 1.79 | 0.47 |
| Sb | 1 | 1.968 | 22.428 | 44.433 | 80.544 | 589 | 1.78 | 0.47 |
| Tl | 1 | 2.593 | 6.428 | 39.219 | 77.779 | 72 | 0.08 | 0.02 |
| Tl | 1 | 2.618 | 6.086 | 39.174 | 77.756 | 65 | 0.07 | 0.02 |

### Limits

As a test, six supercells were drawn from the harmonic phonons' own distribution of displacements, with zero-point motion. This is the rms force that the harmonic constants miss in them, as a share of the whole, at the first of 100, 300 and 600 K where it passes 40%. The test's supercell is smaller than the phonons', and has harmonic constants of its own. A large share need not shift an element's mean frequency much.

| T (K) | All atoms of S23 | Li | O | Rb | Ag | Sb | Tl |
| --- | --- | --- | --- | --- | --- | --- | --- |
| 300 | 26% | 41% | 23% | 27% | 79% | 23% | 40% |

The motion is harmonic, so the peaks are symmetric. These values have no error bar of their own. For Ag in S23 79% of the rms force isn't harmonic at 300 K, so that element's motion is rough from there. No separate long-range electric term is added to the phonons, so the splitting of longitudinal from transverse optical modes is missing at Γ and rough near it. The Rb–O shell has no clear end, as the next distance after 3.560 Å is 3.744 Å.

## Optical properties of Rb3Li2Tl2Ag2Sb9O27 in polymorph S23

It is one ordered structure, in space group P1.

#### Set-up

The cell has 45 atoms, and these vectors in Å, which fix the axes x, y and z and all fractional coordinates: a₁ = (8.1206, 0.0000, 0.0000); a₂ = (3.4219, 8.4344, 0.0000); a₃ = (0.2785, 3.1517, 9.1027). The ground state is that of r²SCAN+rVV10 in VASP, at 600 eV on a 3×2×2 mesh, with 398 valence electrons.

```
       N       E                     dE             d eps       ncg     rms          rms(c)
DAV:   1    -0.667461576770E+03   -0.66746E+03   -0.16889E+02  6728   0.187E+02    0.818E+01
DAV:   2    -0.665988926205E+03    0.14727E+01   -0.32665E+02  7048   0.130E+02    0.558E+01
DAV:   3    -0.653237975261E+03    0.12751E+02   -0.43932E+01  7128   0.494E+01    0.439E+01
DAV:   4    -0.651092471016E+03    0.21455E+01   -0.33918E+01  7064   0.574E+01    0.134E+01
DAV:   5    -0.650191792092E+03    0.90068E+00   -0.40348E+01  7064   0.296E+01    0.482E+00
DAV:   6    -0.650169933460E+03    0.21859E-01   -0.21076E+00  7616   0.155E+01    0.364E+00
DAV:   7    -0.650033213174E+03    0.13672E+00   -0.29116E-01  7648   0.728E+00    0.117E+00
DAV:   8    -0.650019758117E+03    0.13455E-01   -0.31864E-01  7592   0.566E+00    0.771E-01
DAV:   9    -0.650049555990E+03   -0.29798E-01   -0.28440E-01  7680   0.362E+00    0.961E-01
DAV:  10    -0.650054630354E+03   -0.50744E-02   -0.42751E-02  7632   0.151E+00    0.892E-01
DAV:  11    -0.650046415075E+03    0.82153E-02   -0.16058E-02  6848   0.175E+00    0.837E-01
DAV:  12    -0.650048921793E+03   -0.25067E-02   -0.47795E-02  7264   0.296E+00    0.551E-01
DAV:  13    -0.650046107964E+03    0.28138E-02   -0.21624E-02  7536   0.171E+00    0.293E-01
DAV:  14    -0.650045812726E+03    0.29524E-03   -0.64214E-03  7592   0.722E-01    0.476E-01
DAV:  15    -0.650046185153E+03   -0.37243E-03   -0.29795E-03  7592   0.445E-01    0.931E-01
DAV:  16    -0.650046513706E+03   -0.32855E-03   -0.83170E-04  7000   0.454E-01    0.950E-01
DAV:  17    -0.650046245414E+03    0.26829E-03   -0.10793E-03  6936   0.388E-01    0.664E-01
DAV:  18    -0.650046240881E+03    0.45332E-05   -0.56498E-04  7144   0.175E-01    0.630E-01
DAV:  19    -0.650046258832E+03   -0.17951E-04   -0.30451E-04  6816   0.139E-01    0.655E-01
DAV:  20    -0.650046275629E+03   -0.16797E-04   -0.10635E-04  4824   0.107E-01    0.610E-01
DAV:  21    -0.650046242233E+03    0.33396E-04   -0.61081E-05  3672   0.155E-01    0.178E-01
DAV:  22    -0.650046250061E+03   -0.78285E-05   -0.40189E-05  3448   0.812E-02
   1 F= -.65004625E+03 E0= -.65004625E+03  d E =-.790088E-43
```

Its density was then held while many empty bands were found on other meshes. ε₂ is the sum of the squared dipoles of all the vertical transitions at each energy, broadened by Gaussians of 0.1 eV, since tetrahedra need too much memory in so large a cell. This treats electrons and holes as independent, so it has no excitons, no local fields and no transitions that need a phonon. These are the optical run's main settings.

```
ENCUT = 600
NBANDS = 381
ISMEAR = 0
SIGMA = 0.1
METAGGA = R2SCAN
LUSE_VDW = True
BPARAM = 11.95
CPARAM = 0.0093
ICHARG = 11
LOPTICS = True
OMEGAMAX = 120
NEDOS = 12001
CSHIFT = 1e-06
```

#### Convergence

Both meshes are moved off Γ by half a step, along each axis that has more than one point. A point that lies right on a light band's edge gives that edge too much weight, and here the edge is at Γ.

On the 3×2×2 mesh VASP's real part begins with the static tensor:

```
  frequency dependent      REAL DIELECTRIC FUNCTION (independent particle, no local field effects) density-density
     E(ev)        X           Y           Z
    0.000000    3.906643    4.120100    3.944624
```

On the 4×3×3 mesh VASP's real part begins with the static tensor:

```
  frequency dependent      REAL DIELECTRIC FUNCTION (independent particle, no local field effects) density-density
     E(ev)        X           Y           Z
    0.000000    3.915163    4.154200    3.941264
```

| Mesh | Distinct points | Bands | Complete to (eV) | Least direct gap (eV) | ε₁(0) along x | Along y | Along z | Mean |
| --- | --- | --- | --- | --- | --- | --- | --- | --- |
| 3×2×2 | 6 | 384 | 23.85 | 1.970 | 3.906 | 4.120 | 3.944 | 3.990 |
| 4×3×3 | 18 | 384 | 23.75 | 1.804 | 3.915 | 4.154 | 3.941 | 4.003 |

A run is complete up to its top band's lowest level, measured from the valence top. VASP rounds the number of bands up to suit its processors, so two meshes can have unlike numbers. The finer mesh is the one used from here on. As a check, the static limit was also summed directly from the dipoles at the mesh's points, as ε = 1 + (8π e²/V) Σ w r²/ΔE, where r² is the squared dipole as a mean over x, y and z, with e² = 14.400 eV Å, V = 623.46 Å³ and w each point's weight with its spins. That gives 4.003, against 4.004 from VASP. Up to 21 eV, where both runs are complete, this sum is 3.840 on the coarser mesh and 3.854 on the finer. The table shows how this sum and the oscillator strengths build up with the transitions' energy.

| Up to (eV) | ε₁(0) so far | Electrons' worth of strength |
| --- | --- | --- |
| 2 | 1.002 | 0.00 |
| 3 | 1.054 | 0.16 |
| 4 | 1.266 | 1.34 |
| 5 | 1.531 | 3.76 |
| 6 | 1.770 | 7.03 |
| 7 | 2.048 | 12.38 |
| 8 | 2.338 | 19.77 |
| 9 | 2.597 | 28.19 |
| 10 | 2.827 | 37.53 |
| 12 | 3.175 | 56.27 |
| 14 | 3.386 | 72.33 |
| 16 | 3.547 | 88.76 |
| 18 | 3.698 | 108.43 |
| 20 | 3.808 | 126.30 |
| 22 | 3.885 | 141.36 |
| 24 | 3.926 | 151.12 |
| 26 | 3.952 | 158.40 |
| 28 | 3.963 | 162.03 |
| 30 | 3.969 | 164.48 |
| all | 4.003 | 191.50 |

A complete set of bands would give about the cell's 398 electrons, so 207 are missing, all in transitions above 23.75 eV. One electron's strength at the energy ΔE adds (4π e² ħ²/mV)/ΔE² = 2.21 eV²/ΔE² to the static permittivity. So the permittivity here is too low, by at most 207 × 2.21/23.75² = 0.81, and by less as far as those transitions lie higher.

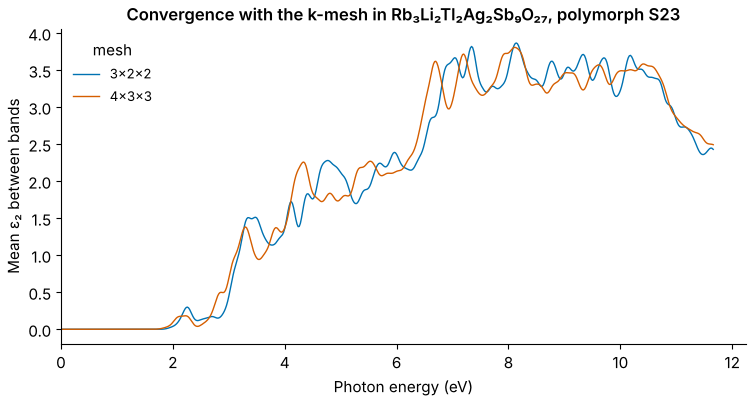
The mean ε₂ of transitions between bands on each k-mesh, as calculated, with no shift and no further smoothing.

#### The gap

The band edges were sought on the finer mesh and in a further run at the held density, at Γ and at the band edges' own points. These are VASP's levels in eV round the gap, where the edges and the least direct gap lie.

```
 k-point    18 :       0.3750    0.5000    0.5000
  band No.  band energies     occupation
    198       3.7504      2.00000
    199       3.9812      2.00000
    200       6.7655      0.00000
    201       6.8175      0.00000
 k-point     3 :       0.0000    0.0000    0.0000
  band No.  band energies     occupation
    198       3.5990      2.00000
    199       3.8842      2.00000
    200       5.5443      0.00000
    201       7.1766      0.00000
```

So r²SCAN+rVV10 has the valence top at (0.375, 0.5, 0.5) and the conduction bottom at Γ, and its gap is 5.5443 − 3.9812 = 1.563 eV. The least direct gap is 1.660 eV, at Γ.

A semilocal functional tends to make gaps too narrow, so the levels were calculated again in the hybrid HSE06. A gap needs fewer k-points than a spectrum does. It was run at 500 eV on a 2×2×2 mesh, with the band edges' own points added at no weight where the mesh lacks them. r²SCAN was run first with the same settings and no rVV10, to give the starting orbitals and a gap to compare with.

```
 k-point     8 :       0.5000    0.5000    0.5000
  band No.  band energies     occupation
    198       3.7705      2.00000
    199       3.9998      2.00000
    200       6.8551      0.00000
    201       6.9527      0.00000
 k-point     1 :       0.0000    0.0000    0.0000
  band No.  band energies     occupation
    198       3.6167      2.00000
    199       3.9012      2.00000
    200       5.5873      0.00000
    201       7.2131      0.00000
```

Its gap is 5.5873 − 3.9998 = 1.587 eV, and its least direct gap among these few points 1.686 eV. The hybrid then took these settings and cycles.

```
ENCUT = 500
NBANDS = 216
GGA = PE
LHFCALC = True
HFSCREEN = 0.20787
PRECFOCK = Fast
```

```
       N       E                     dE             d eps       ncg     rms          rms(c)
DAV:   1    -0.314205723879E+03   -0.31421E+03   -0.57335E+00  6832   0.166E+01    0.414E+00
DAV:   2    -0.314296624085E+03   -0.90900E-01   -0.72214E-01  7712   0.686E+00    0.555E+00
DAV:   3    -0.314300252182E+03   -0.36281E-02   -0.99977E-02  6632   0.229E+00    0.438E+00
DAV:   4    -0.314301893818E+03   -0.16416E-02   -0.42764E-02  6024   0.144E+00    0.395E+00
DAV:   5    -0.314303388455E+03   -0.14946E-02   -0.18840E-02  5160   0.972E-01    0.303E+00
DAV:   6    -0.314303846724E+03   -0.45827E-03   -0.70771E-03  3912   0.735E-01    0.258E+00
DAV:   7    -0.314303983302E+03   -0.13658E-03   -0.34724E-03  2872   0.623E-01
   1 F= -.31430398E+03 E0= -.31430398E+03  d E =-.137086E-53
```

These are its levels at every point that was run.

```
 k-point     1 :       0.0000    0.0000    0.0000
  band No.  band energies     occupation
    198       2.7331      2.00000
    199       2.9903      2.00000
    200       5.7807      0.00000
    201       7.4682      0.00000
 k-point     2 :       0.5000    0.0000    0.0000
  band No.  band energies     occupation
    198       2.7705      2.00000
    199       3.0032      2.00000
    200       6.1141      0.00000
    201       6.7307      0.00000
 k-point     3 :       0.0000    0.5000    0.0000
  band No.  band energies     occupation
    198       2.7859      2.00000
    199       2.9526      2.00000
    200       6.8440      0.00000
    201       6.9957      0.00000
 k-point     4 :       0.5000    0.5000    0.0000
  band No.  band energies     occupation
    198       2.7981      2.00000
    199       2.9616      2.00000
    200       6.8708      0.00000
    201       6.9612      0.00000
 k-point     5 :       0.0000    0.0000    0.5000
  band No.  band energies     occupation
    198       2.8299      2.00000
    199       3.0551      2.00000
    200       6.1020      0.00000
    201       6.5549      0.00000
 k-point     6 :       0.5000    0.0000    0.5000
  band No.  band energies     occupation
    198       2.8886      2.00000
    199       3.1034      2.00000
    200       6.0385      0.00000
    201       7.1385      0.00000
 k-point     7 :       0.0000    0.5000    0.5000
  band No.  band energies     occupation
    198       2.8485      2.00000
    199       3.0903      2.00000
    200       6.8456      0.00000
    201       7.0063      0.00000
 k-point     8 :       0.5000    0.5000    0.5000
  band No.  band energies     occupation
    198       2.8654      2.00000
    199       3.1000      2.00000
    200       7.1318      0.00000
    201       7.2393      0.00000
 k-point     9 :      -0.3333    0.3333    0.3333
  band No.  band energies     occupation
    198       2.8330      2.00000
    199       3.0783      2.00000
    200       6.5241      0.00000
    201       7.3800      0.00000
```

The valence top lies at (0.5, 0, 0.5) and the conduction bottom at Γ, so the gap is 5.7807 − 3.1034 = 2.677 eV. Among these points the least direct gap is 2.790 eV, at Γ. At the same settings the hybrid thus changes the gap by +1.090 eV. Those settings, with no rVV10, a lower cutoff and fewer points, take the gap from r²SCAN+rVV10's 1.563 to 1.587 eV, which no error bar here covers. Against the gap of the spectrum's own bands, HSE06's lies 2.6773 − 1.5631 = 1.1142 eV higher. Moving all their empty levels up by that puts their least direct gap at 1.660 + 1.114 = 2.77 eV.

For an error bar both were run again on a 2×1×1 mesh. First r²SCAN, then HSE06:

```
 k-point     3 :      -0.3333    0.3333    0.3333
  band No.  band energies     occupation
    198       3.7350      2.00000
    199       3.9799      1.99991
    200       6.2977      0.00000
    201       7.1098      0.00000
 k-point     1 :       0.0000    0.0000    0.0000
  band No.  band energies     occupation
    198       3.6088      2.00000
    199       3.9008      2.00000
    200       5.5962      0.00000
    201       7.2159      0.00000
```

```
 k-point     3 :      -0.3333    0.3333    0.3333
  band No.  band energies     occupation
    198       2.8361      2.00000
    199       3.0844      2.00000
    200       6.5336      0.00000
    201       7.3846      0.00000
 k-point     1 :       0.0000    0.0000    0.0000
  band No.  band energies     occupation
    198       2.7249      2.00000
    199       2.9845      2.00000
    200       5.8128      0.00000
    201       7.4862      0.00000
```

Here the gaps are 5.5962 − 3.9799 = 1.616 eV and 5.8128 − 3.0844 = 2.728 eV, so the hybrid's change is +1.112 eV. HSE06's gaps on the two meshes differ by |2.6773 − 2.7284| = 0.0511 eV.

Heavy atoms' orbitals make up part of the band edges, so r²SCAN was also run with spinors and spin–orbit coupling, self-consistently on a 2×2×2 mesh with the band edges' own points added. These are the edges without the coupling, and then with it, where each level holds one electron.

```
 k-point     8 :       0.5000    0.5000    0.5000
  band No.  band energies     occupation
    198       3.5303      2.00000
    199       3.7595      2.00000
    200       6.6143      0.00000
    201       6.7118      0.00000
 k-point     1 :       0.0000    0.0000    0.0000
  band No.  band energies     occupation
    198       3.3764      2.00000
    199       3.6609      2.00000
    200       5.3466      0.00000
    201       6.9720      0.00000
```

```
 k-point     8 :       0.5000    0.5000    0.5000
  band No.  band energies     occupation
    395       3.5537      1.00000
    396       3.5537      1.00000
    397       3.7738      1.00000
    398       3.7738      1.00000
    399       6.5894      0.00000
    400       6.5894      0.00000
    401       6.7015      0.00000
    402       6.7015      0.00000
 k-point     1 :       0.0000    0.0000    0.0000
  band No.  band energies     occupation
    395       3.4082      1.00000
    396       3.4082      1.00000
    397       3.6797      1.00000
    398       3.6797      1.00000
    399       5.3401      0.00000
    400       5.3402      0.00000
    401       6.9065      0.00000
    402       6.9065      0.00000
```

The gap goes from 5.3466 − 3.7595 = 1.587 eV to 5.3401 − 3.7738 = 1.566 eV, a change of -0.021 eV. Added to HSE06's gap, that gives 2.66 eV. The spectrum below leaves the coupling out.

#### Which transitions are allowed

A transition's oscillator strength along an axis is f = ΔE |r|² / (ħ²/2m), with r the dipole between its two states, read from VASP's file WAVEDER. It is added up over degenerate levels, for one spin. ħ²/2m is 3.810 eV Å². Here and below, physical constants are CODATA's. V1 is the highest filled band and C1 the lowest empty one. Here a transition counts as allowed if f reaches 0.05 along some axis, as forbidden if it stays under 0.001, and as weak in between. These are the lowest at the points of the further run, among those from at most the 11 highest filled bands to at most the 7 lowest empty ones, with r²SCAN+rVV10's own energies.

At (-0.125, 0.167, 0.167):

| ΔE (eV) | From | To | r² along x, y, z (Å²) | f along x | f along y | f along z | Kind |
| --- | --- | --- | --- | --- | --- | --- | --- |
| 1.804 | V1 (Ag d 63% and O p 34%) | C1 (O p 34%, Sb s 34% and O s 16%) | 0.0035, 0.0006, 0.0028 | 0.0017 | 0.0003 | 0.0014 | weak |
| 2.071 | V2 (Ag d 60% and O p 35%) | C1 (O p 34%, Sb s 34% and O s 16%) | 0.0425, 0.0401, 0.0436 | 0.0231 | 0.0218 | 0.0237 | weak |
| 2.486 | V3 (Ag d 52% and O p 45%) | C1 (O p 34%, Sb s 34% and O s 16%) | 0.0047, 0.0348, 0.0020 | 0.0031 | 0.0227 | 0.0013 | weak |
| 2.526 | V4 (Ag d 48% and O p 45%) | C1 (O p 34%, Sb s 34% and O s 16%) | 0.0095, 0.0115, 0.0085 | 0.0063 | 0.0076 | 0.0056 | weak |
| 2.596 | V5 (Ag d 56% and O p 40%) | C1 (O p 34%, Sb s 34% and O s 16%) | 0.0029, 0.0032, 0.0049 | 0.0020 | 0.0022 | 0.0034 | weak |
| 2.726 | V6 (O p 49%, Ag d 22% and Tl s 22%) | C1 (O p 34%, Sb s 34% and O s 16%) | 0.0032, 0.0179, 0.0002 | 0.0023 | 0.0128 | 0.0001 | weak |
| 2.783 | V7 (O p 50% and Ag d 40%) | C1 (O p 34%, Sb s 34% and O s 16%) | 0.0231, 0.0102, 0.0104 | 0.0168 | 0.0075 | 0.0076 | weak |
| 2.838 | V8 (O p 91%) | C1 (O p 34%, Sb s 34% and O s 16%) | 0.0319, 0.2502, 0.0018 | 0.0238 | 0.1863 | 0.0013 | allowed |
| 2.891 | V9 (O p 55% and Ag d 40%) | C1 (O p 34%, Sb s 34% and O s 16%) | 0.0002, 0.0092, 0.0001 | 0.0002 | 0.0069 | 0.0001 | weak |
| 3.021 | V10 (O p 82% and Ag d 11%) | C1 (O p 34%, Sb s 34% and O s 16%) | 0.0206, 0.1159, 0.0068 | 0.0164 | 0.0919 | 0.0054 | allowed |
| 3.051 | V11 (O p 81% and Ag d 13%) | C1 (O p 34%, Sb s 34% and O s 16%) | 0.0350, 0.0379, 0.0044 | 0.0280 | 0.0303 | 0.0035 | weak |
| 3.396 | V1 (Ag d 63% and O p 34%) | C2 (O p 37%, Sb s 28% and O s 11%) | 0.0025, 0.0020, 0.0016 | 0.0023 | 0.0018 | 0.0015 | weak |

At (-0.333, 0.333, 0.333):

| ΔE (eV) | From | To | r² along x, y, z (Å²) | f along x | f along y | f along z | Kind |
| --- | --- | --- | --- | --- | --- | --- | --- |
| 2.289 | V1 (Ag d 60% and O p 36%) | C1 (O p 40%, Sb s 34% and O s 14%) | 0.0106, 0.0034, 0.0032 | 0.0064 | 0.0021 | 0.0019 | weak |
| 2.526 | V2 (Ag d 58% and O p 38%) | C1 (O p 40%, Sb s 34% and O s 14%) | 0.0537, 0.0088, 0.0387 | 0.0356 | 0.0058 | 0.0257 | weak |
| 3.043 | V3 (Ag d 52% and O p 44%) | C1 (O p 40%, Sb s 34% and O s 14%) | 0.0018, 0.0038, 0.0068 | 0.0014 | 0.0030 | 0.0054 | weak |
| 3.090 | V4 (Ag d 51% and O p 43%) | C1 (O p 40%, Sb s 34% and O s 14%) | 0.0091, 0.0199, 0.0213 | 0.0074 | 0.0162 | 0.0173 | weak |
| 3.105 | V1 (Ag d 60% and O p 36%) | C2 (O p 41%, Sb s 29% and O s 12%) | 0.0251, 0.0052, 0.0074 | 0.0204 | 0.0043 | 0.0061 | weak |
| 3.149 | V5 (Ag d 50% and O p 47%) | C1 (O p 40%, Sb s 34% and O s 14%) | 0.0156, 0.0031, 0.0047 | 0.0129 | 0.0026 | 0.0039 | weak |
| 3.302 | V6 (Ag d 53% and O p 44%) | C1 (O p 40%, Sb s 34% and O s 14%) | 0.0299, 0.0007, 0.0023 | 0.0259 | 0.0006 | 0.0020 | weak |
| 3.317 | V1 (Ag d 60% and O p 36%) | C3 (O p 43%, Sb s 30% and O s 11%) | 0.0045, 0.0652, 0.0006 | 0.0039 | 0.0568 | 0.0005 | allowed |
| 3.341 | V2 (Ag d 58% and O p 38%) | C2 (O p 41%, Sb s 29% and O s 12%) | 0.0293, 0.0193, 0.0083 | 0.0257 | 0.0169 | 0.0073 | weak |
| 3.355 | V7 (O p 64% and Tl s 20%) | C1 (O p 40%, Sb s 34% and O s 14%) | 0.0746, 0.0744, 0.0137 | 0.0657 | 0.0655 | 0.0120 | allowed |
| 3.402 | V1 (Ag d 60% and O p 36%) | C4 (O p 47% and Sb s 34%) | 0.0012, 0.0062, 0.0226 | 0.0011 | 0.0055 | 0.0202 | weak |
| 3.402 | V8 (O p 58% and Ag d 33%) | C1 (O p 40%, Sb s 34% and O s 14%) | 0.0735, 0.0032, 0.0044 | 0.0657 | 0.0028 | 0.0039 | allowed |

At Γ:

| ΔE (eV) | From | To | r² along x, y, z (Å²) | f along x | f along y | f along z | Kind |
| --- | --- | --- | --- | --- | --- | --- | --- |
| 1.660 | V1 (Ag d 64% and O p 32%) | C1 (Sb s 33%, O p 31% and O s 16%) | 0.0001, 0.0005, 0.0005 | 0.0000 | 0.0002 | 0.0002 | forbidden |
| 1.945 | V2 (Ag d 60% and O p 34%) | C1 (Sb s 33%, O p 31% and O s 16%) | 0.0021, 0.0010, 0.0049 | 0.0011 | 0.0005 | 0.0025 | weak |
| 2.315 | V3 (Ag d 53% and O p 44%) | C1 (Sb s 33%, O p 31% and O s 16%) | 0.0061, 0.0092, 0.0000 | 0.0037 | 0.0056 | 0.0000 | weak |
| 2.364 | V4 (Ag d 50% and O p 43%) | C1 (Sb s 33%, O p 31% and O s 16%) | 0.0019, 0.0057, 0.0105 | 0.0011 | 0.0035 | 0.0065 | weak |
| 2.417 | V5 (Ag d 55% and O p 39%) | C1 (Sb s 33%, O p 31% and O s 16%) | 0.0021, 0.0227, 0.0033 | 0.0013 | 0.0144 | 0.0021 | weak |
| 2.476 | V6 (O p 52%, Tl s 24% and Ag d 18%) | C1 (Sb s 33%, O p 31% and O s 16%) | 0.0041, 0.0715, 0.0029 | 0.0026 | 0.0464 | 0.0019 | weak |
| 2.627 | V7 (O p 76% and Ag d 19%) | C1 (Sb s 33%, O p 31% and O s 16%) | 0.0420, 0.2441, 0.0055 | 0.0289 | 0.1683 | 0.0038 | allowed |
| 2.650 | V8 (O p 62% and Ag d 32%) | C1 (Sb s 33%, O p 31% and O s 16%) | 0.0178, 0.1320, 0.0080 | 0.0124 | 0.0919 | 0.0056 | allowed |
| 2.716 | V9 (O p 57% and Ag d 40%) | C1 (Sb s 33%, O p 31% and O s 16%) | 0.0019, 0.0032, 0.0042 | 0.0014 | 0.0023 | 0.0030 | weak |
| 2.873 | V10 (O p 84% and Ag d 12%) | C1 (Sb s 33%, O p 31% and O s 16%) | 0.0005, 0.0129, 0.0018 | 0.0004 | 0.0097 | 0.0014 | weak |
| 2.904 | V11 (O p 86%) | C1 (Sb s 33%, O p 31% and O s 16%) | 0.0002, 0.0124, 0.0000 | 0.0001 | 0.0094 | 0.0000 | weak |
| 3.292 | V1 (Ag d 64% and O p 32%) | C2 (O p 35%, Sb s 29% and O s 12%) | 0.0001, 0.0026, 0.0167 | 0.0001 | 0.0023 | 0.0144 | weak |

The lowest transition, at Γ, goes from Ag d 64% and O p 32% to Sb s 33%, O p 31% and O s 16%. It is forbidden. The lowest allowed one at the points listed lies 0.967 eV higher, at Γ.

#### The spectrum

These are rows of VASP's imaginary part, every 0.1 eV and then every 0.5, on the 4×3×3 mesh, from just under the gap, before any shift.

```
  frequency dependent IMAGINARY DIELECTRIC FUNCTION (independent particle, no local field effects) density-density
     E(ev)      X         Y         Z
    1.400000    0.000000    0.000000    0.000000
    1.500000    0.000000    0.000000    0.000001
    1.600000    0.000041    0.000006    0.000112
    1.700000    0.001018    0.000163    0.003703
    1.800000    0.006047    0.001962    0.025921
    1.900000    0.025017    0.016280    0.056235
    2.000000    0.098122    0.059165    0.116120
    2.100000    0.217793    0.093324    0.201292
    2.200000    0.260820    0.128082    0.155274
    2.300000    0.249319    0.096550    0.098056
    2.400000    0.077771    0.035205    0.036690
    2.500000    0.072747    0.064329    0.032004
    2.600000    0.115231    0.151839    0.058510
    2.700000    0.203630    0.347541    0.124767
    2.800000    0.434362    0.703684    0.205549
    2.900000    0.483417    0.793601    0.231823
    3.000000    0.703528    0.922277    0.443348
    3.100000    1.069194    1.135546    0.713231
    3.200000    1.263612    0.984208    1.299125
    3.300000    1.358364    1.002292    1.792976
    3.400000    1.050508    0.924830    1.533003
    3.500000    0.897375    0.806878    1.143926
    3.600000    1.079269    0.772294    1.074687
    3.700000    1.150675    0.914479    1.258670
    3.800000    1.372218    1.007091    1.640564
    3.900000    1.390502    1.049389    1.567930
    4.000000    1.441878    1.210380    1.433851
    4.100000    1.727921    1.736793    1.578266
    4.200000    1.853249    2.659076    1.802987
    4.300000    1.706805    3.203176    1.801430
    4.400000    1.519169    3.108273    1.796593
    4.500000    1.429345    2.156469    1.912066
    4.600000    1.561170    1.780467    1.968881
    4.700000    1.521994    1.663914    2.011189
    4.800000    1.714996    1.809388    1.943517
    4.900000    1.778958    1.755281    1.780538
    5.000000    1.779794    1.617916    1.914330
    5.100000    1.768540    1.606890    2.027188
    5.200000    1.720024    1.777152    2.108114
    5.300000    1.943677    2.116164    2.372132
    5.400000    2.117944    1.975034    2.448552
    5.500000    2.215632    1.966549    2.580278
    5.600000    2.092339    1.920221    2.642479
    5.700000    1.981784    1.688602    2.586246
    5.800000    2.026833    1.699768    2.592240
    5.900000    2.119469    1.692100    2.525860
    6.000000    2.269875    1.766145    2.347657
    6.100000    2.205971    1.997769    2.271200
    6.200000    2.273015    2.098659    2.462226
    6.300000    2.419313    2.293141    2.462961
    6.400000    2.625210    2.930457    2.429161
    6.500000    2.772486    3.838816    2.495345
    6.600000    2.973771    4.626344    2.485473
    6.700000    3.226427    5.296529    2.449795
    6.800000    3.272985    4.323011    2.464746
    6.900000    3.174169    3.334722    2.438385
    7.000000    3.173922    3.496346    2.596030
    7.100000    3.291263    4.389765    2.753315
    7.200000    3.222639    4.970470    2.925786
    7.300000    3.096720    4.328427    2.963350
    7.400000    3.151879    3.716243    2.936807
    7.500000    2.930333    3.667975    2.920194
    7.600000    2.930790    3.798292    2.805845
    7.700000    2.912379    4.127590    2.811497
    7.800000    2.839279    4.640754    2.876668
    7.900000    2.939399    5.206169    2.927387
    8.000000    3.051943    5.145751    2.996074
    8.100000    3.199957    4.819637    3.378436
    8.200000    3.244408    4.507706    3.548649
    8.300000    3.063609    4.294639    3.302927
    8.400000    2.871591    3.895388    3.154620
    8.500000    2.940773    3.708297    3.265831
    8.600000    2.956098    3.647186    3.191000
    8.700000    2.928148    3.554304    3.096729
    8.800000    3.025966    3.543969    3.305025
    8.900000    3.114818    3.607142    3.360025
    9.000000    3.171397    3.846940    3.394507
    9.100000    3.204602    3.828290    3.402890
    9.200000    3.173887    3.659516    3.412747
    9.300000    3.075991    3.467709    3.173415
    9.400000    3.231224    3.504654    3.165058
    9.500000    3.287134    3.966109    3.239622
    9.600000    3.266073    4.475210    2.971794
    9.700000    3.218957    4.353661    2.898791
    9.800000    3.142908    3.675330    3.115867
    9.900000    3.312886    3.687388    3.217884
   10.000000    3.421105    3.831521    3.239641
   10.100000    3.344604    3.684776    3.415266
   10.200000    3.381426    3.579384    3.557650
   10.300000    3.545110    3.401465    3.558674
   10.400000    3.761202    3.411053    3.582515
   10.500000    3.716712    3.380071    3.572899
   10.600000    3.732747    3.245893    3.596347
   10.700000    3.559724    3.135857    3.566184
   10.800000    3.327732    2.984563    3.419008
   10.900000    3.040251    2.759267    3.144141
   11.000000    2.927981    2.685890    2.966057
   11.100000    2.900895    2.644984    2.802750
   11.200000    2.870760    2.498389    2.790102
   11.300000    2.798048    2.359726    2.830198
   11.400000    2.794776    2.248374    2.866720
   11.500000    2.745781    2.185751    2.735646
   11.600000    2.668678    2.194193    2.630428
   12.000000    2.382084    2.162442    2.273231
   12.500000    2.325003    2.104502    2.028762
   13.000000    2.189908    2.220029    2.064435
   13.500000    2.170540    2.198156    2.022001
   14.000000    1.912913    1.902445    1.845359
   14.500000    1.900494    1.748908    1.728943
   15.000000    1.842070    1.787391    1.735494
   15.500000    2.071764    1.992123    1.976433
   16.000000    2.118063    2.054514    2.188508
   16.500000    2.005860    1.933338    2.134810
   17.000000    1.923390    1.991044    2.009999
   17.500000    1.871970    1.963267    2.016432
   18.000000    1.826199    1.864417    1.919127
   18.500000    1.772157    1.621329    1.767576
   19.000000    1.695659    1.517810    1.648375
   19.500000    1.579212    1.480633    1.506935
   20.000000    1.616764    1.442897    1.457305
   20.500000    1.596890    1.358328    1.431445
   21.000000    1.346634    1.191349    1.465703
   21.500000    1.004583    0.950645    1.126749
   22.000000    0.873006    0.856198    0.948800
   22.500000    0.792539    0.838191    0.831299
   23.000000    0.712090    0.679836    0.773880
   23.500000    0.671250    0.655676    0.697933
```

Every transition under 30 eV was moved up by the 1.114 eV that brings the gap to HSE06's, with its dipole kept, and ε₁ was found again. That takes the mean static permittivity from 4.00 to 3.63, with principal values from 3.50 to 3.80.

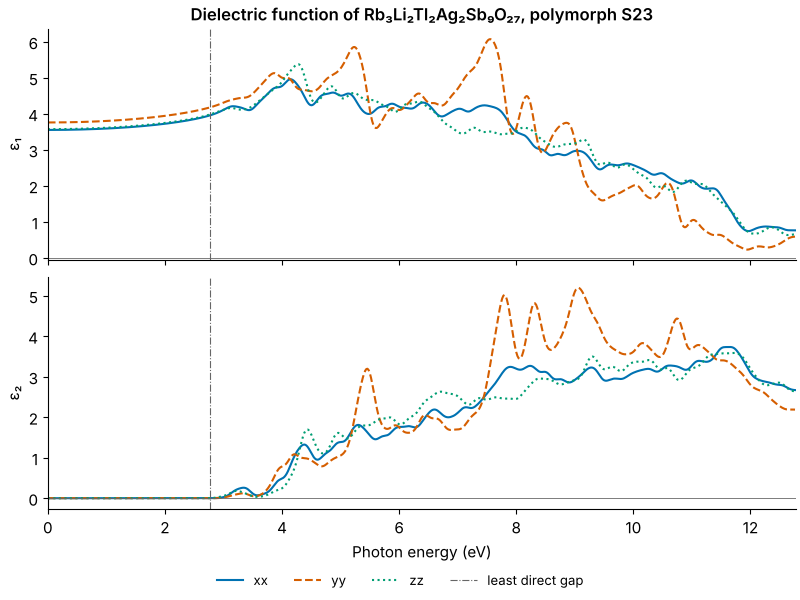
The real (top) and imaginary (bottom) diagonal parts of the dielectric tensor from independent transitions in r²SCAN+rVV10, moved up by 1.11 eV to HSE06's gap, smoothed by 0.05 eV.

The table gives the tensor that results, in the axes above, each value as a mean over 0.02 eV. The complex index is n + ik = √ε, the absorption coefficient is α = 4πk/λ, and the reflectance face on is |(√ε − 1)/(√ε + 1)|². In the table n, k and α are those of the mean of the tensor's diagonal, and R is the mean over its three principal polarisations.

| Energy (eV) | ε₁ xx | ε₁ yy | ε₁ zz | ε₁ xy | ε₁ xz | ε₁ yz | ε₂ xx | ε₂ yy | ε₂ zz | ε₂ xy | ε₂ xz | ε₂ yz | n | k | α (1/µm) | R (%) |
| --- | --- | --- | --- | --- | --- | --- | --- | --- | --- | --- | --- | --- | --- | --- | --- | --- |
| 0.0 | 3.55 | 3.76 | 3.57 | 0.10 | -0.02 | 0.00 | 0.00 | 0.00 | 0.00 | 0.00 | 0.00 | 0.00 | 1.904 | 0.000 | 0.00 | 9.7 |
| 0.5 | 3.56 | 3.77 | 3.58 | 0.10 | -0.02 | 0.00 | 0.00 | 0.00 | 0.00 | 0.00 | 0.00 | 0.00 | 1.907 | 0.000 | 0.00 | 9.7 |
| 1.0 | 3.59 | 3.80 | 3.61 | 0.10 | -0.02 | 0.00 | 0.00 | 0.00 | 0.00 | 0.00 | 0.00 | 0.00 | 1.915 | 0.000 | 0.00 | 9.8 |
| 1.5 | 3.64 | 3.85 | 3.66 | 0.11 | -0.02 | 0.00 | 0.00 | 0.00 | 0.00 | 0.00 | 0.00 | 0.00 | 1.928 | 0.000 | 0.00 | 10.0 |
| 1.8 | 3.68 | 3.90 | 3.71 | 0.11 | -0.02 | 0.00 | 0.00 | 0.00 | 0.00 | 0.00 | 0.00 | 0.00 | 1.940 | 0.000 | 0.00 | 10.2 |
| 1.9 | 3.70 | 3.92 | 3.72 | 0.11 | -0.02 | 0.00 | 0.00 | 0.00 | 0.00 | 0.00 | 0.00 | 0.00 | 1.945 | 0.000 | 0.00 | 10.3 |
| 2.0 | 3.72 | 3.94 | 3.74 | 0.11 | -0.02 | 0.00 | 0.00 | 0.00 | 0.00 | 0.00 | 0.00 | 0.00 | 1.950 | 0.000 | 0.00 | 10.4 |
| 2.1 | 3.74 | 3.96 | 3.76 | 0.11 | -0.02 | 0.00 | 0.00 | 0.00 | 0.00 | 0.00 | 0.00 | 0.00 | 1.955 | 0.000 | 0.00 | 10.4 |
| 2.2 | 3.76 | 3.99 | 3.79 | 0.11 | -0.02 | 0.00 | 0.00 | 0.00 | 0.00 | 0.00 | 0.00 | 0.00 | 1.961 | 0.000 | 0.00 | 10.5 |
| 2.3 | 3.79 | 4.01 | 3.81 | 0.11 | -0.02 | -0.01 | 0.00 | 0.00 | 0.00 | 0.00 | 0.00 | 0.00 | 1.968 | 0.000 | 0.00 | 10.6 |
| 2.4 | 3.82 | 4.04 | 3.84 | 0.11 | -0.02 | -0.01 | 0.00 | 0.00 | 0.00 | 0.00 | 0.00 | 0.00 | 1.975 | 0.000 | 0.00 | 10.7 |
| 2.5 | 3.85 | 4.07 | 3.87 | 0.11 | -0.01 | -0.01 | 0.00 | 0.00 | 0.00 | 0.00 | 0.00 | 0.00 | 1.982 | 0.000 | 0.00 | 10.8 |
| 2.6 | 3.88 | 4.11 | 3.90 | 0.11 | -0.01 | -0.01 | 0.00 | 0.00 | 0.00 | 0.00 | 0.00 | 0.00 | 1.991 | 0.000 | 0.00 | 11.0 |
| 2.7 | 3.92 | 4.14 | 3.94 | 0.11 | -0.01 | -0.01 | 0.00 | 0.00 | 0.00 | 0.00 | 0.00 | 0.00 | 2.001 | 0.000 | 0.00 | 11.1 |
| 2.8 | 3.97 | 4.19 | 3.99 | 0.11 | -0.01 | -0.01 | 0.00 | 0.00 | 0.00 | 0.00 | 0.00 | 0.00 | 2.013 | 0.000 | 0.01 | 11.3 |
| 2.9 | 4.03 | 4.24 | 4.06 | 0.10 | 0.00 | -0.02 | 0.01 | 0.00 | 0.02 | 0.00 | 0.01 | 0.00 | 2.027 | 0.002 | 0.07 | 11.5 |
| 3.0 | 4.10 | 4.31 | 4.11 | 0.10 | 0.01 | -0.02 | 0.02 | 0.01 | 0.05 | -0.01 | 0.02 | -0.01 | 2.043 | 0.007 | 0.22 | 11.7 |
| 3.1 | 4.20 | 4.37 | 4.17 | 0.10 | 0.01 | -0.02 | 0.09 | 0.05 | 0.11 | -0.03 | 0.04 | -0.02 | 2.061 | 0.020 | 0.62 | 12.0 |
| 3.2 | 4.21 | 4.41 | 4.14 | 0.10 | -0.02 | -0.01 | 0.21 | 0.09 | 0.20 | -0.05 | 0.10 | -0.04 | 2.063 | 0.040 | 1.29 | 12.1 |
| 3.3 | 4.18 | 4.44 | 4.10 | 0.13 | -0.11 | 0.03 | 0.25 | 0.12 | 0.16 | -0.09 | 0.06 | -0.03 | 2.060 | 0.043 | 1.45 | 12.0 |
| 3.4 | 4.09 | 4.44 | 4.13 | 0.20 | -0.09 | 0.02 | 0.26 | 0.11 | 0.11 | -0.06 | -0.01 | 0.00 | 2.055 | 0.039 | 1.34 | 11.9 |
| 3.5 | 4.12 | 4.55 | 4.21 | 0.20 | -0.07 | 0.01 | 0.10 | 0.04 | 0.04 | -0.01 | 0.00 | 0.00 | 2.072 | 0.014 | 0.50 | 12.2 |
| 3.6 | 4.31 | 4.72 | 4.34 | 0.20 | -0.08 | 0.01 | 0.06 | 0.06 | 0.03 | 0.01 | -0.02 | 0.00 | 2.112 | 0.012 | 0.43 | 12.8 |
| 3.7 | 4.45 | 4.90 | 4.48 | 0.21 | -0.06 | 0.01 | 0.11 | 0.14 | 0.05 | 0.02 | -0.04 | 0.00 | 2.147 | 0.024 | 0.89 | 13.3 |
| 3.8 | 4.64 | 5.09 | 4.62 | 0.22 | -0.07 | 0.02 | 0.18 | 0.32 | 0.11 | 0.05 | -0.05 | 0.02 | 2.187 | 0.047 | 1.80 | 13.9 |
| 3.9 | 4.74 | 5.15 | 4.72 | 0.22 | -0.04 | 0.00 | 0.41 | 0.65 | 0.20 | 0.12 | -0.09 | 0.03 | 2.209 | 0.095 | 3.74 | 14.3 |
| 4.0 | 4.74 | 4.95 | 4.87 | 0.11 | -0.01 | -0.01 | 0.47 | 0.79 | 0.22 | 0.19 | -0.06 | 0.03 | 2.206 | 0.113 | 4.56 | 14.3 |
| 4.1 | 4.96 | 5.04 | 5.12 | 0.01 | -0.06 | -0.05 | 0.63 | 0.88 | 0.41 | 0.17 | -0.07 | 0.01 | 2.250 | 0.142 | 5.90 | 15.0 |
| 4.2 | 4.94 | 4.82 | 5.29 | -0.17 | -0.01 | 0.00 | 1.03 | 1.14 | 0.66 | 0.07 | -0.18 | -0.01 | 2.249 | 0.210 | 8.93 | 15.2 |
| 4.3 | 4.73 | 4.65 | 5.45 | -0.13 | 0.14 | -0.01 | 1.25 | 1.00 | 1.19 | -0.23 | -0.19 | 0.06 | 2.238 | 0.257 | 11.18 | 15.2 |
| 4.4 | 4.41 | 4.67 | 4.96 | 0.13 | 0.26 | -0.09 | 1.37 | 1.00 | 1.76 | -0.31 | -0.07 | 0.07 | 2.186 | 0.315 | 14.04 | 14.8 |
| 4.5 | 4.18 | 4.61 | 4.34 | 0.28 | 0.26 | -0.17 | 1.10 | 0.94 | 1.60 | -0.19 | 0.09 | -0.03 | 2.112 | 0.287 | 13.10 | 13.6 |
| 4.6 | 4.38 | 4.65 | 4.30 | 0.27 | 0.17 | -0.10 | 0.90 | 0.83 | 1.20 | -0.07 | 0.17 | -0.10 | 2.120 | 0.231 | 10.76 | 13.4 |
| 4.7 | 4.55 | 4.86 | 4.52 | 0.21 | 0.13 | -0.09 | 1.06 | 0.76 | 1.08 | -0.10 | 0.22 | -0.12 | 2.166 | 0.223 | 10.62 | 14.0 |
| 4.8 | 4.55 | 5.03 | 4.76 | 0.28 | 0.02 | -0.01 | 1.14 | 0.90 | 1.20 | -0.15 | 0.28 | -0.18 | 2.200 | 0.245 | 11.94 | 14.6 |
| 4.9 | 4.61 | 5.11 | 4.74 | 0.35 | -0.08 | 0.08 | 1.32 | 0.99 | 1.59 | -0.14 | 0.24 | -0.09 | 2.215 | 0.294 | 14.60 | 15.1 |
| 5.0 | 4.47 | 5.24 | 4.40 | 0.43 | -0.14 | 0.02 | 1.39 | 1.04 | 1.61 | -0.11 | 0.18 | -0.01 | 2.190 | 0.308 | 15.61 | 14.8 |
| 5.1 | 4.57 | 5.53 | 4.45 | 0.50 | -0.14 | -0.04 | 1.42 | 1.18 | 1.44 | -0.07 | 0.09 | -0.07 | 2.223 | 0.303 | 15.64 | 15.2 |
| 5.2 | 4.54 | 5.89 | 4.59 | 0.70 | -0.07 | 0.00 | 1.71 | 1.65 | 1.55 | 0.03 | 0.06 | -0.10 | 2.266 | 0.361 | 19.02 | 16.0 |
| 5.3 | 4.25 | 5.78 | 4.54 | 0.73 | -0.03 | 0.03 | 1.84 | 2.49 | 1.77 | 0.40 | 0.15 | -0.09 | 2.250 | 0.452 | 24.28 | 16.2 |
| 5.4 | 4.03 | 5.18 | 4.39 | 0.48 | -0.14 | 0.04 | 1.72 | 3.13 | 1.80 | 0.75 | 0.16 | -0.09 | 2.188 | 0.507 | 27.73 | 15.9 |
| 5.5 | 3.97 | 4.01 | 4.38 | -0.07 | -0.14 | 0.06 | 1.55 | 3.23 | 1.80 | 0.73 | 0.11 | -0.06 | 2.096 | 0.523 | 29.13 | 15.3 |
| 5.6 | 4.12 | 3.50 | 4.37 | -0.19 | -0.16 | 0.00 | 1.42 | 2.29 | 1.91 | 0.31 | 0.12 | -0.08 | 2.051 | 0.456 | 25.89 | 14.0 |
| 5.7 | 4.20 | 3.79 | 4.24 | -0.09 | -0.16 | 0.07 | 1.55 | 1.78 | 1.97 | 0.20 | 0.09 | -0.15 | 2.064 | 0.428 | 24.71 | 13.8 |
| 5.8 | 4.23 | 4.07 | 4.21 | -0.09 | -0.18 | 0.15 | 1.53 | 1.68 | 1.98 | 0.12 | 0.12 | -0.09 | 2.084 | 0.415 | 24.42 | 14.0 |
| 5.9 | 4.30 | 4.20 | 4.03 | -0.01 | -0.24 | 0.12 | 1.70 | 1.81 | 1.98 | 0.06 | 0.08 | -0.02 | 2.090 | 0.438 | 26.18 | 14.2 |
| 6.0 | 4.18 | 4.06 | 4.10 | 0.01 | -0.23 | 0.10 | 1.77 | 1.77 | 1.79 | 0.05 | 0.03 | -0.03 | 2.073 | 0.428 | 26.02 | 13.9 |
| 6.1 | 4.17 | 4.20 | 4.28 | 0.08 | -0.22 | 0.10 | 1.76 | 1.61 | 1.88 | 0.01 | 0.02 | 0.00 | 2.096 | 0.417 | 25.80 | 14.1 |
| 6.2 | 4.12 | 4.36 | 4.27 | 0.12 | -0.23 | 0.07 | 1.79 | 1.61 | 2.02 | 0.05 | 0.03 | -0.03 | 2.106 | 0.429 | 26.96 | 14.3 |
| 6.3 | 4.21 | 4.58 | 4.34 | 0.14 | -0.28 | 0.13 | 1.72 | 1.73 | 2.08 | 0.08 | 0.00 | -0.04 | 2.136 | 0.432 | 27.56 | 14.7 |
| 6.4 | 4.33 | 4.51 | 4.32 | 0.10 | -0.28 | 0.12 | 1.91 | 2.07 | 2.35 | 0.14 | -0.05 | 0.03 | 2.151 | 0.491 | 31.84 | 15.4 |
| 6.5 | 4.27 | 4.27 | 4.16 | 0.00 | -0.29 | 0.09 | 2.10 | 2.02 | 2.44 | 0.11 | -0.11 | 0.02 | 2.120 | 0.516 | 33.98 | 15.2 |
| 6.6 | 4.07 | 4.32 | 4.07 | -0.02 | -0.23 | 0.08 | 2.22 | 1.97 | 2.56 | 0.04 | -0.16 | 0.05 | 2.107 | 0.534 | 35.73 | 15.2 |
| 6.7 | 3.90 | 4.21 | 3.87 | -0.05 | -0.19 | 0.03 | 2.11 | 1.95 | 2.65 | -0.03 | -0.18 | 0.01 | 2.070 | 0.540 | 36.67 | 14.8 |
| 6.8 | 3.96 | 4.27 | 3.70 | -0.01 | -0.09 | 0.07 | 1.99 | 1.71 | 2.60 | -0.17 | -0.17 | -0.04 | 2.059 | 0.510 | 35.13 | 14.5 |
| 6.9 | 4.06 | 4.52 | 3.63 | 0.10 | -0.06 | 0.10 | 2.01 | 1.68 | 2.58 | -0.25 | -0.02 | -0.03 | 2.079 | 0.503 | 35.16 | 14.8 |
| 7.0 | 4.15 | 4.67 | 3.48 | 0.22 | -0.23 | 0.14 | 2.09 | 1.69 | 2.53 | -0.27 | 0.06 | -0.05 | 2.087 | 0.505 | 35.81 | 15.0 |
| 7.1 | 4.11 | 4.96 | 3.43 | 0.32 | -0.39 | 0.22 | 2.26 | 1.74 | 2.38 | -0.29 | -0.05 | 0.01 | 2.103 | 0.506 | 36.41 | 15.2 |
| 7.2 | 4.03 | 5.17 | 3.55 | 0.47 | -0.42 | 0.19 | 2.22 | 1.97 | 2.27 | -0.26 | -0.25 | 0.12 | 2.123 | 0.507 | 37.00 | 15.3 |
| 7.3 | 4.17 | 5.29 | 3.64 | 0.61 | -0.27 | 0.13 | 2.26 | 2.10 | 2.44 | -0.20 | -0.40 | 0.14 | 2.155 | 0.525 | 38.87 | 15.9 |
| 7.4 | 4.23 | 5.66 | 3.49 | 0.76 | -0.13 | 0.12 | 2.40 | 2.25 | 2.48 | -0.07 | -0.34 | 0.15 | 2.180 | 0.545 | 40.90 | 16.4 |
| 7.5 | 4.23 | 6.05 | 3.50 | 0.85 | -0.15 | 0.08 | 2.59 | 2.81 | 2.42 | 0.12 | -0.31 | 0.18 | 2.222 | 0.587 | 44.61 | 17.1 |
| 7.6 | 4.19 | 6.07 | 3.51 | 0.88 | -0.14 | 0.03 | 2.75 | 3.70 | 2.48 | 0.39 | -0.34 | 0.17 | 2.243 | 0.664 | 51.13 | 17.8 |
| 7.7 | 4.13 | 5.69 | 3.42 | 0.79 | -0.05 | -0.01 | 2.95 | 4.54 | 2.49 | 0.68 | -0.34 | 0.17 | 2.230 | 0.746 | 58.23 | 18.4 |
| 7.8 | 3.96 | 4.50 | 3.44 | 0.36 | -0.08 | -0.04 | 3.18 | 5.22 | 2.45 | 0.96 | -0.25 | 0.07 | 2.160 | 0.837 | 66.16 | 18.7 |
| 7.9 | 3.67 | 3.38 | 3.44 | -0.08 | -0.19 | 0.08 | 3.26 | 4.47 | 2.47 | 0.63 | -0.28 | 0.06 | 2.047 | 0.831 | 66.53 | 17.9 |
| 8.0 | 3.48 | 3.51 | 3.51 | 0.01 | -0.26 | 0.08 | 3.19 | 3.48 | 2.43 | 0.21 | -0.44 | 0.16 | 2.016 | 0.752 | 61.01 | 16.5 |
| 8.1 | 3.44 | 4.30 | 3.63 | 0.34 | -0.15 | 0.05 | 3.16 | 3.42 | 2.56 | 0.14 | -0.65 | 0.20 | 2.080 | 0.733 | 60.17 | 16.9 |
| 8.2 | 3.33 | 4.61 | 3.60 | 0.60 | 0.03 | 0.02 | 3.28 | 4.21 | 2.74 | 0.41 | -0.71 | 0.21 | 2.119 | 0.804 | 66.80 | 18.2 |
| 8.3 | 3.08 | 3.81 | 3.51 | 0.34 | 0.16 | 0.02 | 3.25 | 4.98 | 2.90 | 0.82 | -0.75 | 0.27 | 2.068 | 0.898 | 75.52 | 18.9 |
| 8.4 | 3.02 | 2.88 | 3.31 | -0.08 | 0.34 | -0.09 | 3.09 | 4.47 | 2.97 | 0.62 | -0.79 | 0.34 | 1.967 | 0.892 | 75.97 | 18.3 |
| 8.5 | 2.96 | 2.95 | 3.22 | 0.02 | 0.63 | -0.25 | 3.16 | 3.77 | 2.94 | 0.23 | -0.84 | 0.32 | 1.939 | 0.848 | 73.06 | 17.7 |
| 8.6 | 2.81 | 3.36 | 3.10 | 0.35 | 1.02 | -0.34 | 2.97 | 3.63 | 2.93 | 0.27 | -0.51 | 0.15 | 1.939 | 0.819 | 71.40 | 17.5 |
| 8.7 | 2.91 | 3.60 | 3.06 | 0.44 | 0.97 | -0.27 | 2.93 | 3.79 | 2.82 | 0.46 | -0.09 | 0.08 | 1.962 | 0.810 | 71.46 | 17.2 |
| 8.8 | 2.83 | 3.72 | 3.15 | 0.41 | 0.81 | -0.32 | 2.93 | 4.08 | 2.81 | 0.67 | 0.09 | 0.10 | 1.980 | 0.827 | 73.79 | 17.3 |
| 8.9 | 2.89 | 3.79 | 3.16 | 0.33 | 0.72 | -0.40 | 2.83 | 4.53 | 2.87 | 0.79 | 0.18 | -0.03 | 2.001 | 0.852 | 76.86 | 17.6 |
| 9.0 | 2.98 | 3.31 | 3.17 | 0.19 | 0.68 | -0.35 | 2.92 | 5.19 | 2.91 | 1.02 | 0.26 | -0.19 | 1.999 | 0.919 | 83.86 | 18.4 |
| 9.1 | 2.97 | 2.51 | 3.26 | -0.16 | 0.63 | -0.18 | 3.03 | 5.19 | 2.97 | 1.06 | 0.45 | -0.26 | 1.955 | 0.953 | 87.91 | 18.8 |
| 9.2 | 2.88 | 2.01 | 3.29 | -0.44 | 0.34 | -0.08 | 3.19 | 4.89 | 3.33 | 0.85 | 0.51 | -0.17 | 1.924 | 0.987 | 92.07 | 19.5 |
| 9.3 | 2.66 | 1.83 | 2.88 | -0.42 | 0.31 | -0.13 | 3.25 | 4.51 | 3.56 | 0.56 | 0.37 | -0.13 | 1.866 | 1.011 | 95.34 | 19.5 |
| 9.4 | 2.42 | 1.64 | 2.56 | -0.35 | 0.30 | -0.12 | 3.10 | 4.32 | 3.34 | 0.56 | 0.45 | -0.20 | 1.791 | 1.001 | 95.37 | 18.7 |
| 9.5 | 2.51 | 1.58 | 2.63 | -0.42 | 0.21 | -0.05 | 2.87 | 3.93 | 3.14 | 0.48 | 0.49 | -0.20 | 1.767 | 0.939 | 90.38 | 17.6 |
| 9.6 | 2.60 | 1.69 | 2.65 | -0.37 | 0.08 | -0.03 | 2.93 | 3.74 | 3.25 | 0.36 | 0.47 | -0.16 | 1.782 | 0.928 | 90.32 | 17.5 |
| 9.7 | 2.57 | 1.76 | 2.48 | -0.32 | 0.02 | -0.05 | 2.96 | 3.66 | 3.23 | 0.38 | 0.41 | -0.17 | 1.769 | 0.928 | 91.22 | 17.3 |
| 9.8 | 2.58 | 1.82 | 2.56 | -0.36 | 0.00 | 0.00 | 2.93 | 3.55 | 3.09 | 0.33 | 0.33 | -0.17 | 1.771 | 0.901 | 89.51 | 16.8 |
| 9.9 | 2.63 | 1.92 | 2.61 | -0.30 | 0.05 | -0.01 | 3.02 | 3.56 | 3.29 | 0.28 | 0.30 | -0.16 | 1.796 | 0.915 | 91.81 | 17.2 |
| 10.0 | 2.57 | 2.02 | 2.46 | -0.25 | 0.11 | 0.00 | 3.10 | 3.59 | 3.36 | 0.27 | 0.36 | -0.18 | 1.795 | 0.933 | 94.58 | 17.4 |
| 10.1 | 2.51 | 2.00 | 2.32 | -0.19 | 0.05 | 0.03 | 3.15 | 3.82 | 3.38 | 0.34 | 0.48 | -0.18 | 1.790 | 0.963 | 98.60 | 17.9 |
| 10.2 | 2.44 | 1.73 | 2.27 | -0.31 | -0.04 | 0.04 | 3.18 | 3.83 | 3.37 | 0.41 | 0.50 | -0.18 | 1.763 | 0.982 | 101.50 | 18.1 |
| 10.3 | 2.32 | 1.64 | 2.07 | -0.39 | -0.15 | 0.08 | 3.20 | 3.67 | 3.44 | 0.30 | 0.55 | -0.20 | 1.731 | 0.993 | 103.71 | 18.2 |
| 10.4 | 2.31 | 1.67 | 1.91 | -0.35 | -0.27 | 0.10 | 3.09 | 3.50 | 3.22 | 0.19 | 0.49 | -0.15 | 1.700 | 0.963 | 101.46 | 17.5 |
| 10.5 | 2.37 | 1.96 | 2.04 | -0.22 | -0.34 | 0.08 | 3.21 | 3.48 | 3.16 | 0.13 | 0.48 | -0.19 | 1.736 | 0.945 | 100.55 | 17.3 |
| 10.6 | 2.23 | 2.14 | 1.89 | -0.04 | -0.50 | 0.18 | 3.29 | 3.89 | 3.25 | 0.27 | 0.40 | -0.21 | 1.752 | 0.992 | 106.56 | 18.4 |
| 10.7 | 2.14 | 1.81 | 1.79 | -0.11 | -0.56 | 0.22 | 3.27 | 4.43 | 3.00 | 0.57 | 0.20 | -0.14 | 1.726 | 1.032 | 111.95 | 18.9 |
| 10.8 | 2.05 | 1.01 | 2.04 | -0.50 | -0.45 | 0.26 | 3.23 | 4.43 | 2.88 | 0.66 | 0.06 | -0.10 | 1.673 | 1.050 | 114.88 | 19.3 |
| 10.9 | 2.09 | 0.79 | 2.17 | -0.67 | -0.35 | 0.23 | 3.14 | 3.75 | 3.08 | 0.33 | 0.10 | -0.01 | 1.644 | 1.010 | 111.61 | 18.9 |
| 11.0 | 2.18 | 1.10 | 2.07 | -0.53 | -0.37 | 0.19 | 3.28 | 3.66 | 3.22 | 0.21 | 0.17 | -0.05 | 1.675 | 1.011 | 112.67 | 18.7 |
| 11.1 | 2.02 | 0.98 | 2.05 | -0.56 | -0.52 | 0.25 | 3.41 | 3.82 | 3.23 | 0.23 | 0.19 | -0.03 | 1.666 | 1.046 | 117.73 | 19.5 |
| 11.2 | 1.91 | 0.77 | 2.05 | -0.59 | -0.62 | 0.22 | 3.36 | 3.71 | 3.39 | 0.15 | 0.03 | 0.01 | 1.644 | 1.061 | 120.44 | 20.0 |
| 11.3 | 1.92 | 0.67 | 1.87 | -0.62 | -0.63 | 0.27 | 3.37 | 3.60 | 3.55 | 0.10 | -0.08 | -0.02 | 1.627 | 1.077 | 123.36 | 20.3 |
| 11.4 | 1.95 | 0.62 | 1.70 | -0.65 | -0.65 | 0.33 | 3.51 | 3.42 | 3.56 | -0.02 | -0.28 | 0.08 | 1.611 | 1.085 | 125.33 | 20.5 |
| 11.5 | 1.72 | 0.65 | 1.56 | -0.58 | -0.48 | 0.30 | 3.74 | 3.41 | 3.58 | -0.13 | -0.43 | 0.20 | 1.600 | 1.118 | 130.26 | 20.8 |
| 11.6 | 1.47 | 0.52 | 1.41 | -0.53 | -0.40 | 0.22 | 3.72 | 3.39 | 3.57 | -0.20 | -0.43 | 0.29 | 1.560 | 1.141 | 134.16 | 21.2 |
| 11.7 | 1.22 | 0.39 | 1.26 | -0.40 | -0.31 | 0.09 | 3.75 | 3.28 | 3.60 | -0.31 | -0.59 | 0.35 | 1.521 | 1.164 | 138.07 | 21.5 |
| 11.8 | 0.93 | 0.32 | 1.03 | -0.24 | -0.05 | -0.06 | 3.58 | 3.15 | 3.57 | -0.23 | -0.59 | 0.26 | 1.463 | 1.174 | 140.45 | 21.6 |
| 11.9 | 0.76 | 0.22 | 0.80 | -0.26 | 0.11 | -0.05 | 3.36 | 3.00 | 3.44 | -0.17 | -0.45 | 0.16 | 1.399 | 1.167 | 140.81 | 21.6 |
| 12.0 | 0.74 | 0.24 | 0.67 | -0.22 | 0.14 | -0.05 | 3.07 | 2.78 | 3.18 | -0.17 | -0.29 | 0.14 | 1.344 | 1.121 | 136.39 | 20.6 |
| 12.1 | 0.83 | 0.32 | 0.67 | -0.20 | 0.10 | -0.08 | 2.95 | 2.69 | 2.99 | -0.11 | -0.20 | 0.10 | 1.331 | 1.080 | 132.48 | 19.5 |
| 12.2 | 0.86 | 0.31 | 0.72 | -0.27 | 0.07 | -0.05 | 2.89 | 2.65 | 2.82 | -0.08 | -0.14 | 0.02 | 1.321 | 1.054 | 130.36 | 19.0 |
| 12.3 | 0.87 | 0.28 | 0.84 | -0.30 | 0.03 | 0.02 | 2.87 | 2.52 | 2.78 | -0.17 | -0.12 | 0.03 | 1.316 | 1.034 | 128.95 | 18.6 |
| 12.4 | 0.85 | 0.32 | 0.85 | -0.24 | 0.00 | 0.05 | 2.82 | 2.38 | 2.83 | -0.22 | -0.09 | 0.06 | 1.310 | 1.022 | 128.41 | 18.2 |
| 12.5 | 0.85 | 0.39 | 0.75 | -0.18 | -0.06 | 0.04 | 2.80 | 2.27 | 2.87 | -0.22 | -0.11 | 0.11 | 1.302 | 1.016 | 128.77 | 18.0 |
| 12.6 | 0.76 | 0.50 | 0.62 | -0.16 | -0.05 | -0.01 | 2.76 | 2.19 | 2.76 | -0.21 | -0.16 | 0.11 | 1.278 | 1.004 | 128.21 | 17.6 |
| 12.7 | 0.77 | 0.58 | 0.65 | -0.14 | -0.04 | -0.02 | 2.67 | 2.20 | 2.64 | -0.22 | -0.17 | 0.09 | 1.276 | 0.981 | 126.22 | 16.9 |
| 13.0 | 0.65 | 0.71 | 0.49 | 0.01 | 0.06 | -0.04 | 2.47 | 2.21 | 2.36 | -0.18 | -0.10 | 0.05 | 1.233 | 0.952 | 125.43 | 16.3 |
| 13.5 | 0.85 | 0.76 | 0.66 | 0.04 | -0.12 | 0.04 | 2.30 | 2.10 | 2.11 | -0.04 | -0.04 | -0.03 | 1.236 | 0.878 | 120.16 | 14.4 |
| 14.0 | 0.86 | 0.82 | 0.88 | 0.00 | -0.13 | 0.08 | 2.15 | 2.23 | 2.00 | 0.03 | -0.21 | 0.08 | 1.254 | 0.849 | 120.43 | 13.6 |
| 14.5 | 0.71 | 0.63 | 0.77 | -0.04 | -0.05 | 0.02 | 2.27 | 2.27 | 2.07 | 0.01 | -0.49 | 0.21 | 1.229 | 0.897 | 131.82 | 14.7 |
| 15.0 | 0.63 | 0.36 | 0.67 | -0.14 | 0.34 | -0.16 | 1.97 | 2.08 | 1.88 | 0.06 | -0.30 | 0.11 | 1.141 | 0.866 | 131.59 | 14.7 |
| 15.5 | 0.82 | 0.57 | 0.81 | -0.11 | 0.31 | -0.12 | 1.88 | 1.76 | 1.77 | -0.04 | -0.09 | 0.03 | 1.159 | 0.778 | 122.22 | 12.4 |
| 16.0 | 0.90 | 0.68 | 0.90 | -0.07 | 0.24 | -0.08 | 1.79 | 1.77 | 1.76 | 0.00 | -0.01 | -0.02 | 1.181 | 0.752 | 122.01 | 11.5 |
| 16.5 | 0.94 | 0.81 | 1.07 | -0.07 | 0.21 | -0.08 | 2.09 | 1.93 | 1.95 | -0.06 | -0.06 | 0.02 | 1.253 | 0.794 | 132.76 | 12.3 |
| 17.0 | 0.73 | 0.64 | 0.94 | -0.08 | 0.34 | -0.12 | 2.16 | 2.06 | 2.18 | 0.00 | -0.04 | 0.01 | 1.233 | 0.866 | 149.17 | 14.3 |
| 17.5 | 0.46 | 0.59 | 0.59 | 0.02 | 0.35 | -0.11 | 2.07 | 1.92 | 2.21 | -0.11 | 0.12 | 0.00 | 1.158 | 0.891 | 158.11 | 15.4 |
| 18.0 | 0.46 | 0.58 | 0.51 | 0.06 | 0.27 | -0.10 | 1.95 | 2.02 | 2.04 | -0.02 | 0.24 | -0.13 | 1.137 | 0.881 | 160.79 | 15.3 |
| 18.5 | 0.27 | 0.03 | 0.43 | -0.11 | 0.07 | -0.06 | 1.93 | 2.01 | 2.00 | 0.04 | 0.29 | -0.07 | 1.057 | 0.936 | 175.49 | 17.4 |
| 19.0 | 0.26 | 0.03 | 0.25 | -0.13 | 0.01 | 0.01 | 1.83 | 1.91 | 1.94 | 0.03 | 0.27 | -0.11 | 1.021 | 0.929 | 178.90 | 17.5 |
| 19.5 | 0.18 | -0.01 | 0.04 | -0.08 | -0.09 | -0.02 | 1.83 | 1.66 | 1.89 | -0.08 | 0.27 | -0.09 | 0.965 | 0.928 | 183.44 | 18.3 |
| 20.0 | 0.12 | -0.04 | 0.08 | -0.06 | -0.05 | 0.05 | 1.73 | 1.58 | 1.68 | -0.05 | 0.20 | -0.06 | 0.927 | 0.896 | 181.64 | 18.0 |
| 20.5 | 0.04 | 0.02 | -0.09 | -0.03 | -0.18 | 0.06 | 1.59 | 1.44 | 1.64 | -0.05 | 0.16 | -0.06 | 0.880 | 0.885 | 183.97 | 18.4 |
| 21.0 | 0.09 | -0.04 | 0.03 | -0.05 | -0.27 | 0.09 | 1.56 | 1.43 | 1.43 | -0.04 | 0.00 | 0.00 | 0.866 | 0.850 | 180.95 | 18.0 |
| 21.5 | -0.14 | -0.14 | -0.11 | -0.01 | -0.06 | 0.04 | 1.61 | 1.38 | 1.51 | -0.13 | -0.11 | 0.07 | 0.831 | 0.904 | 197.10 | 20.5 |
| 22.0 | -0.36 | -0.28 | -0.15 | 0.06 | -0.05 | 0.01 | 1.39 | 1.25 | 1.42 | -0.07 | -0.07 | 0.02 | 0.747 | 0.905 | 201.69 | 22.9 |
| 22.5 | -0.40 | -0.25 | -0.32 | 0.05 | 0.01 | -0.03 | 1.06 | 0.96 | 1.20 | -0.07 | -0.04 | 0.00 | 0.633 | 0.850 | 193.83 | 25.3 |
| 23.0 | -0.29 | -0.18 | -0.30 | 0.05 | 0.04 | -0.02 | 0.92 | 0.86 | 1.00 | -0.03 | 0.01 | -0.02 | 0.595 | 0.780 | 181.94 | 24.5 |
| 23.5 | -0.20 | -0.10 | -0.21 | 0.04 | 0.00 | 0.00 | 0.81 | 0.81 | 0.82 | 0.01 | 0.02 | -0.03 | 0.576 | 0.707 | 168.31 | 22.8 |
| 24.0 | -0.14 | -0.14 | -0.15 | 0.03 | -0.01 | 0.02 | 0.73 | 0.71 | 0.79 | 0.00 | 0.03 | -0.01 | 0.554 | 0.670 | 163.10 | 22.7 |
| 24.5 | -0.10 | -0.07 | -0.12 | 0.02 | -0.02 | 0.02 | 0.69 | 0.67 | 0.71 | 0.02 | -0.01 | 0.01 | 0.547 | 0.630 | 156.44 | 21.6 |

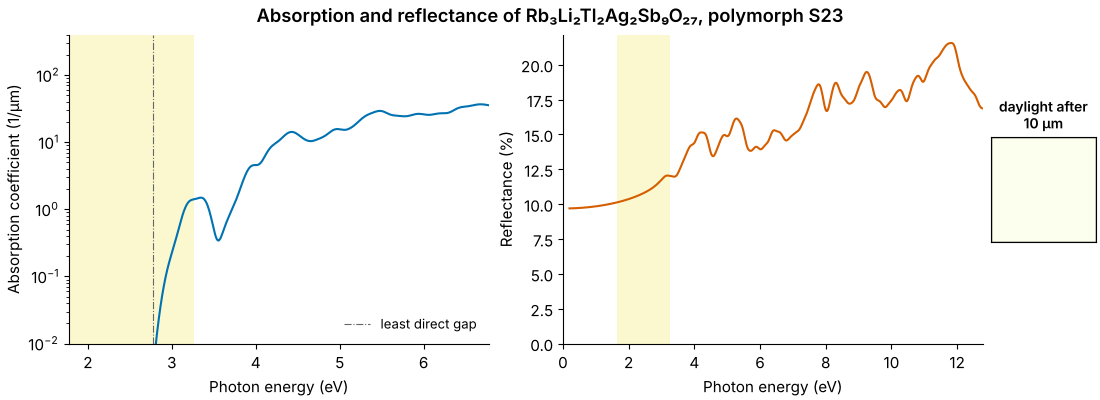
The absorption coefficient of the mean permittivity (left), and the reflectance face on as a mean over polarisations, smoothed by 0.05 eV (middle), moved up by 1.11 eV to HSE06's gap. Yellow marks the visible range. The square is the colour of daylight after 10 µm of the crystal, with no loss to reflection.

Daylight that has passed 10 µm of the crystal has the CIELAB coordinates L* 100, a* -5, b* 8, which is pale yellow-green. With no shift it has L* 15, a* 9, b* 18, which is dark orange. Daylight and the eye are the CIE's standards, D65 and the observer of 1931.

These are the most prominent peaks of the mean ε₂ between bands below 13 eV, after smoothing by 0.1 eV. The shares are those of the transitions within 0.25 eV of each, by the shells on which they start and end.

| Energy (eV) | ε₂ | Largest shares |
| --- | --- | --- |
| 4.42 | 1.23 | O p → O p 26%, O p → Sb s 23% and O p → O s 10% |
| 5.44 | 2.12 | O p → O p 25%, O p → Sb s 20% and Ag d → O p 10% |
| 8.32 | 3.53 | O p → O p 25% and O p → Sb s 15% |
| 9.20 | 3.75 | O p → O p 25%, O p → Sb s 13% and O p → Sb p 10% |

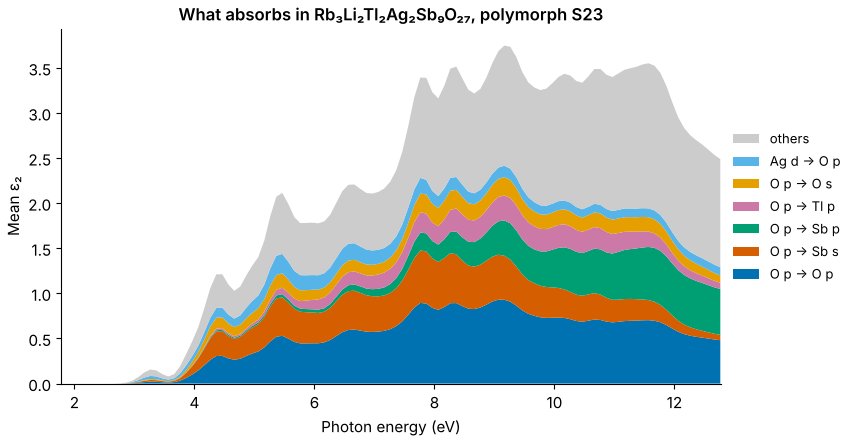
The mean ε₂, moved up by 1.11 eV to HSE06's gap, smoothed by 0.1 eV and split by the shells on which its transitions start and end. The shares are those at the coarser mesh's points, by the states' weights in the atoms' spheres.

#### Energy loss and films

A fast electron loses energy in proportion to −Im(1/ε), which peaks at a plasmon, where ε₁ passes through zero. A peak at which ε₁ stays far from zero comes from transitions between bands, and the main plasmon can lie above the range shown. Local fields, which are left out, move such peaks, and transitions above 30 eV count here only by their static part. The curve is highest near the end of its range, and isn't reliable there, since local fields can damp such a rise strongly and the calculated bands are running out.

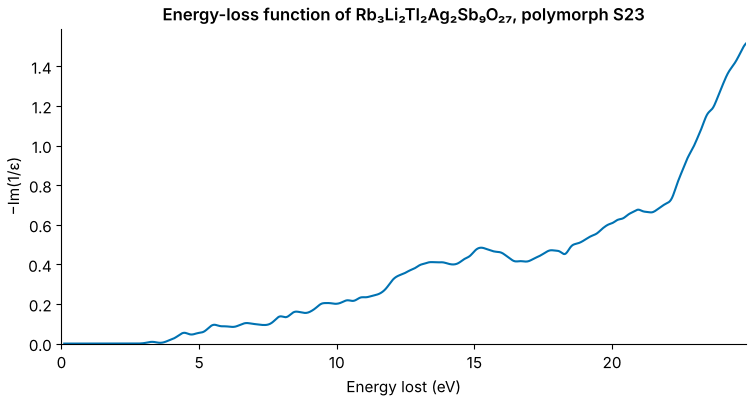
The loss function of the mean permittivity, as fast electrons would see it at small angles, moved up by 1.11 eV to HSE06's gap, smoothed by 0.1 eV.

A free-standing film of thickness d passes the share |(1 − r²) e^(iδ) / (1 − r² e^(2iδ))|² of the light, with r = (√ε − 1)/(√ε + 1) and δ = 2π √ε d/λ. The table gives it in %, for the mean permittivity.

| Wavelength (nm) | 50 nm | 200 nm | 1000 nm |
| --- | --- | --- | --- |
| 193 | 15.0 | 0.1 | 0.0 |
| 248 | 38.6 | 3.2 | 0.0 |
| 355 | 61.7 | 61.5 | 41.0 |
| 405 | 61.0 | 89.7 | 56.5 |
| 486 | 66.4 | 68.6 | 86.9 |
| 589 | 72.0 | 72.3 | 70.1 |
| 656 | 75.2 | 86.6 | 97.5 |
| 1064 | 87.7 | 77.6 | 69.7 |
| 1550 | 93.6 | 67.5 | 67.8 |
| 2500 | 97.4 | 75.8 | 67.8 |

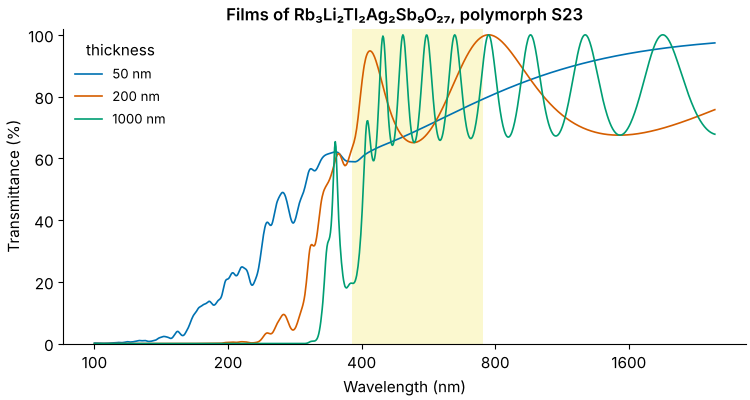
The transmittance of free-standing films of fine grains, with their interference fringes, moved up by 1.11 eV to HSE06's gap. Yellow marks the visible range.

#### Refractive index

Under the gap the principal indices are the roots of the tensor's eigenvalues, and the birefringence is the greatest less the least. The lattice's part, which lowers the index in the infrared, is left out.

| Wavelength (nm) | Least | Middle | Greatest | Mean | Birefringence |
| --- | --- | --- | --- | --- | --- |
| 486 | 1.954 | 1.972 | 2.033 | 1.986 | 0.080 |
| 589 | 1.922 | 1.941 | 2.002 | 1.955 | 0.080 |
| 656 | 1.911 | 1.930 | 1.991 | 1.944 | 0.080 |
| 1064 | 1.886 | 1.905 | 1.964 | 1.918 | 0.079 |
| 1550 | 1.878 | 1.897 | 1.956 | 1.911 | 0.078 |
| 2500 | 1.874 | 1.893 | 1.952 | 1.906 | 0.078 |
| 5000 | 1.872 | 1.891 | 1.950 | 1.905 | 0.078 |

The Abbe number is (n₅₈₉ − 1)/(n₄₈₆ − n₆₅₆) = 0.9553/0.04234 = 23. Infrared phonons and excitons, which are missing, would both lower it.

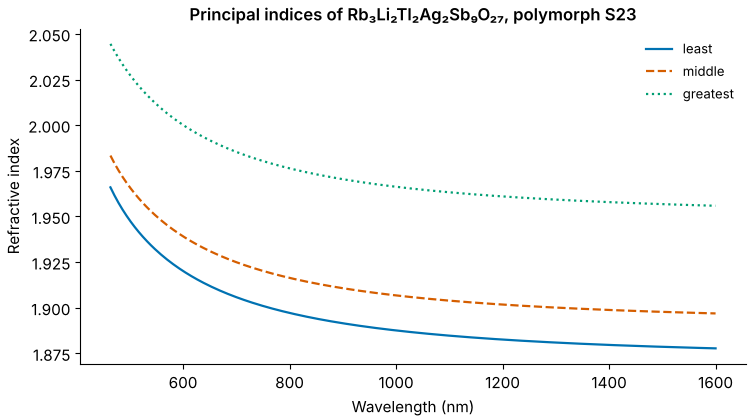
The three principal refractive indices where the crystal doesn't absorb by direct transitions, moved up by 1.11 eV to HSE06's gap. The lattice's part is left out.

Up to 2.08 eV the mean permittivity fits Sellmeier's form n² = 2.4460 + 1.1804 λ²/(λ² − 0.04976), with λ in µm, and misses by 5.6e-05 as a root mean square. From it come the group index, n − λ dn/dλ, and the dispersion of the group velocity, λ³/(2πc²) d²n/dλ². The lattice's part, which turns the dispersion negative in the infrared, is left out.

| Wavelength (nm) | Index | Group index | Dispersion (fs²/mm) |
| --- | --- | --- | --- |
| 656 | 1.944 | 2.034 | 362 |
| 1064 | 1.918 | 1.948 | 177 |
| 1550 | 1.911 | 1.924 | 113 |
| 2500 | 1.907 | 1.912 | 67 |

#### Excitons

The gap is indirect, so this is the exciton between the two band edges, and not the one that light makes directly. The band structure's run gave the edges' curvatures along x, y and z, as inverse masses in units of the free electron's: 0.037, 0.136, 0.373 for holes and 0.819, 2.404, 1.081 for electrons. Their means are 0.182 and 1.435, so the reduced mass is μ = 1/(0.182 + 1.435) = 0.619. With the electronic permittivity ε = 3.63, the hydrogen model binds an exciton by 13.606 eV × μ/ε² = 640 meV, at a radius of 0.529 Å × ε/μ = 3.1 Å. That radius is under 8 Å, the least at which the model is trusted here, so the number only says that the exciton is tightly bound.

#### As a solar absorber

A film of thickness d with a mirror behind it absorbs the share 1 − exp(−2αd) of each energy in the standard spectrum AM1.5G (ASTM G173, 1000 W/m²), which gives its short-circuit current J. Its dark current is taken as the emission of a perfect absorber with its gap of 2.6773 eV, without spin–orbit coupling, at 300 K: J₀ = 2πq (kT)³ (x² + 2x + 2) exp(−x)/(h³c²) = 3.16e-39 mA/cm², with q the electron's charge and x the gap over kT. So a weak edge lowers the current, and isn't allowed to raise the open-circuit voltage, V = kT ln(J/J₀ + 1)/q. The efficiency is the greatest power on the diode's curve, J × V × the fill factor, over the sunlight's. All the sunlight above the gap would give 4.2 mA/cm² and 9.2%, which is Shockley and Queisser's limit. Defects, reflection and transport are left out.

| Thickness (nm) | J (mA/cm²) | Share of the light above the gap (%) | V (V) | Fill factor | Efficiency (%) |
| --- | --- | --- | --- | --- | --- |
| 50 | 0.18 | 4 | 2.247 | 0.938 | 0.4 |
| 100 | 0.33 | 8 | 2.263 | 0.938 | 0.7 |
| 200 | 0.59 | 14 | 2.278 | 0.938 | 1.3 |
| 500 | 1.12 | 26 | 2.295 | 0.939 | 2.4 |
| 1000 | 1.58 | 37 | 2.304 | 0.939 | 3.4 |
| 2000 | 1.99 | 47 | 2.310 | 0.939 | 4.3 |
| 5000 | 2.42 | 57 | 2.315 | 0.939 | 5.3 |

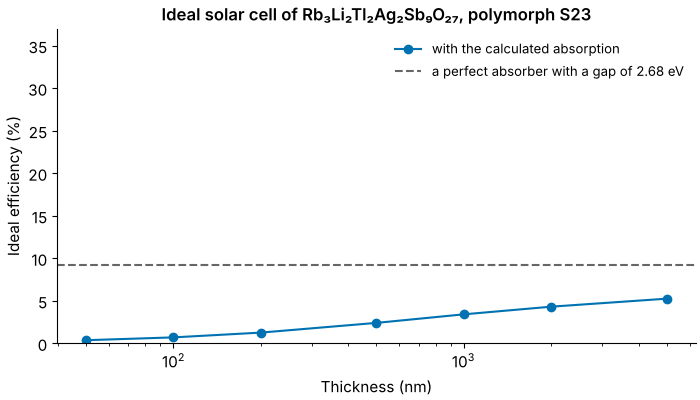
An ideal solar cell's efficiency against the film's thickness, with two passes of the light and a perfect absorber's dark current.

#### Error bars

Each value was found again from the coarser mesh's spectrum, and with the gap raised by its own error bar. Its error bar is the root of the sum of the two changes' squares. That covers the sampling of the Brillouin zone alone. The last column has each value with r²SCAN+rVV10's own gap, and so shows how much it hangs on the functional. Neither covers excitons, local fields or the lattice's motion.

|  | Finer mesh | Coarser mesh | Gap raised by its error bar | ± | With no shift |
| --- | --- | --- | --- | --- | --- |
| Mean electronic permittivity after the shift | 3.626 | 3.616 | 3.612 | 0.018 | 4.003 |
| Least principal permittivity | 3.503 | 3.502 | 3.490 | 0.014 | 3.862 |
| Greatest principal permittivity | 3.800 | 3.770 | 3.785 | 0.034 | 4.203 |
| Mean index at 589 nm | 1.9553 | 1.9520 | 1.9501 | 0.0061 | – |
| Birefringence at 589 nm without local fields | 0.0800 | 0.0715 | 0.0798 | 0.0085 | – |
| Abbe number | 22.6 | 23.0 | 23.3 | 0.9 | – |
| Energy at which absorption first reaches 1 per µm (eV) | 3.152 | 3.233 | 3.200 | 0.095 | 2.658 |
| Absorption 0.5 eV above the least direct gap (1/µm) | 1.42 | 1.47 | 1.44 | 0.06 | 0.91 |
| Absorption 1 eV above the least direct gap (1/µm) | 1.48 | 1.49 | 1.50 | 0.02 | 1.01 |
| Ideal solar efficiency of a 500 nm film (%) | 2.41 | 2.14 | 2.14 | 0.38 | 11.18 |
| Ideal solar efficiency of a 2 µm film (%) | 4.32 | 3.39 | 3.84 | 1.04 | 18.54 |
| Solar limit of a perfect absorber with the same gap (%) | 9.24 | 9.24 | 8.32 | 0.92 | 31.21 |
| Reflectance at 589 nm (%) | 10.45 | 10.40 | 10.37 | 0.09 | 12.76 |

The error bar of HSE06's gaps is the 0.0511 eV between its two meshes, and covers the mesh alone.

#### Limits

The least gap is 0.10 eV under the least direct one, and absorption between the two, which needs a phonon, is left out.

The shift rests on HSE06. Another hybrid can give another gap, which the error bars don't cover.

The exciton's radius is too small for the hydrogen model, so its binding is only a rough size.

Local fields differ between the axes, so they can change the birefringence by far more than its error bar here. A self-consistent response to a field includes them, and this spectrum doesn't.

Gaussians at a few k-points give the absorption just above the edge as separate bumps, and what they spill under the least direct gap is cut from ε₂ but kept in ε₁. So the onset and any thin film's efficiency are rough.



Further known sources of error: the limited number of empty bands.

## Carrier masses of Rb3Li2Tl2Ag2Sb9O27 (S23)

The bands are VASP's, in r²SCAN, with a Hubbard U where the polymorph has one.

The values are those of state S23, which stands for the polymorph.

### The bands

The cell, in Å, is the one relaxed in r²SCAN+rVV10, with 45 atoms. Tensors below are in its Cartesian frame, directions in square brackets are the nearest short multiples of its vectors, within 8°, and k-points are fractions of its reciprocal vectors.

```
    8.1206     0.0000     0.0000
    3.4219     8.4344     0.0000
    0.2785     3.1517     9.1027
```

The density was found in r²SCAN without spin–orbit coupling, in VASP, with plane waves to 500 eV on a 4×4×3 mesh. rVV10, which serves the forces, is left out. The last run stopped on the change in energy, with the density's residual still at 0.038.

VASP printed these iterations, with the energy, its change and the residuals:

```
       N       E                     dE             d eps       ncg     rms          rms(c)
DAV:   1    -0.667650001169E+03   -0.66765E+03   -0.84425E+01 22560   0.122E+02    0.708E+01
DAV:   2    -0.662224855174E+03    0.54251E+01   -0.83628E+01 23272   0.732E+01    0.456E+01
DAV:   3    -0.660999421924E+03    0.12254E+01   -0.89639E+00 22304   0.384E+01    0.236E+01
DAV:   4    -0.661429189422E+03   -0.42977E+00   -0.48100E+00 24928   0.189E+01    0.559E+00
DAV:   5    -0.661111941248E+03    0.31725E+00   -0.20910E+00 21520   0.139E+01    0.624E+00
DAV:   6    -0.661142833496E+03   -0.30892E-01   -0.40524E-01 24888   0.430E+00    0.329E+00
DAV:   7    -0.661140637462E+03    0.21960E-02   -0.49690E-02 22688   0.318E+00    0.119E+00
DAV:   8    -0.661142701996E+03   -0.20645E-02   -0.24611E-02 24896   0.982E-01    0.871E-01
DAV:   9    -0.661142864746E+03   -0.16275E-03   -0.55318E-03 23248   0.643E-01    0.346E-01
DAV:  10    -0.661142848787E+03    0.15959E-04   -0.23085E-03 18696   0.591E-01    0.933E-01
DAV:  11    -0.661142971638E+03   -0.12285E-03   -0.16802E-03 18192   0.382E-01    0.302E-01
DAV:  12    -0.661143037851E+03   -0.66213E-04   -0.70367E-04 16184   0.242E-01    0.527E-01
DAV:  13    -0.661143071222E+03   -0.33371E-04   -0.34292E-04 12040   0.188E-01    0.937E-01
DAV:  14    -0.661143066802E+03    0.44207E-05   -0.20960E-04 10680   0.200E-01    0.661E-01
DAV:  15    -0.661143074040E+03   -0.72384E-05   -0.13856E-04 10096   0.155E-01    0.385E-01
DAV:  16    -0.661143081921E+03   -0.78806E-05   -0.72406E-05  9008   0.146E-01
   1 F= -.66114308E+03 E0= -.66114308E+03  d E =-.570561E-94
```

Transport needs the bands' slopes within a few kT of each edge, which a uniform mesh smooths over where a valley is narrow. So the levels were found on a 6×6×6 mesh, and its spacing was then halved, up to three times, wherever a band bends sharply near an edge. That gave 240 distinct k-points, 112 of them on the uniform mesh. 9 valence and 2 conduction bands come within 1.2 eV of the edges, and BoltzTraP2 fitted each by a Fourier series that reaches 101 Å in real space. The density, the levels and the fit took 21078 s on 16 CPUs (AMD EPYC).

These are the levels in eV that VASP returned at the 160 k-points that come nearest to either edge, with the nearest first. V1 is the highest valence level and C1 the lowest conduction level.

| k | V3 | V2 | V1 | C1 | C2 |
| --- | --- | --- | --- | --- | --- |
| (0.5, 0.5, 0.5) | 3.2107 | 3.7712 | 4.0013 | 6.8554 | 6.9530 |
| (0, 0, 0) | 3.2464 | 3.6174 | 3.9026 | 5.5876 | 7.2134 |
| (0.333, 0.5, 0.5) | 3.2103 | 3.7669 | 3.9984 | 6.7645 | 6.8140 |
| (0.5, 0.333, 0.5) | 3.2190 | 3.7746 | 3.9934 | 6.4083 | 6.8731 |
| (0.167, 0.5, 0.5) | 3.2142 | 3.7589 | 3.9931 | 6.6315 | 6.7398 |
| (0.333, −0.333, 0.5) | 3.2161 | 3.7731 | 3.9923 | 6.2978 | 7.0838 |
| (0.083, 0, −0.083) | 3.2479 | 3.6278 | 3.9046 | 5.5966 | 7.1852 |
| (0, 0.5, 0.5) | 3.2215 | 3.7549 | 3.9907 | 6.5838 | 6.7272 |
| (0.083, 0, 0) | 3.2471 | 3.6200 | 3.9037 | 5.5985 | 7.1695 |
| (0, 0, 0.083) | 3.2465 | 3.6258 | 3.9053 | 5.6011 | 7.0929 |
| (0.333, 0.333, 0.5) | 3.2198 | 3.7638 | 3.9861 | 6.5178 | 6.6001 |
| (0.167, −0.333, 0.5) | 3.2190 | 3.7609 | 3.9842 | 6.2586 | 7.0352 |
| (0.5, 0.333, 0.333) | 3.2239 | 3.7451 | 3.9829 | 6.4329 | 6.7792 |
| (0.5, 0.167, 0.5) | 3.2341 | 3.7836 | 3.9800 | 5.9940 | 6.8445 |
| (0.333, −0.333, −0.333) | 3.2254 | 3.7430 | 3.9799 | 6.2856 | 7.1033 |
| (0.333, 0.333, 0.333) | 3.2193 | 3.7345 | 3.9787 | 6.3168 | 6.8538 |
| (0.167, 0.333, 0.5) | 3.2219 | 3.7513 | 3.9778 | 6.3272 | 6.7655 |
| (0, 0.333, 0.5) | 3.2253 | 3.7498 | 3.9772 | 6.2612 | 6.9017 |
| (0.333, −0.167, 0.5) | 3.2297 | 3.7776 | 3.9760 | 5.9541 | 6.9195 |
| (0.5, 0.5, 0.333) | 3.2151 | 3.7531 | 3.9755 | 6.7622 | 6.8181 |
| (0.5, 0, 0.5) | 3.2424 | 3.7890 | 3.9748 | 5.8320 | 6.8930 |
| (0.5, 0.167, 0.333) | 3.2394 | 3.7472 | 3.9748 | 6.0585 | 6.6242 |
| (0.333, 0.5, 0.333) | 3.2080 | 3.7488 | 3.9745 | 6.6361 | 6.7759 |
| (0.167, 0, −0.083) | 3.2502 | 3.6350 | 3.9062 | 5.6148 | 7.2277 |
| (0.167, −0.333, −0.333) | 3.2266 | 3.7302 | 3.9733 | 6.1627 | 7.1982 |
| (0.167, 0.333, 0.333) | 3.2186 | 3.7216 | 3.9716 | 6.1706 | 7.0740 |
| (0.333, 0.5, −0.333) | 3.2187 | 3.7493 | 3.9710 | 6.7763 | 6.8347 |
| (0.333, 0.167, 0.333) | 3.2380 | 3.7323 | 3.9696 | 6.1569 | 6.3803 |
| (0.167, 0.5, 0.333) | 3.2090 | 3.7414 | 3.9693 | 6.5477 | 6.8078 |
| (0, 0.333, 0.333) | 3.2277 | 3.7193 | 3.9692 | 6.1237 | 7.1791 |
| (0.333, 0.167, 0.5) | 3.2368 | 3.7663 | 3.9692 | 6.1067 | 6.4707 |
| (0.333, −0.167, −0.333) | 3.2388 | 3.7406 | 3.9682 | 5.8926 | 7.0524 |
| (0.333, −0.083, −0.417) | 3.2404 | 3.7649 | 3.9674 | 5.8193 | 6.9073 |
| (0.417, 0, −0.417) | 3.2436 | 3.7770 | 3.9671 | 5.8073 | 6.9066 |
| (0.083, 0, −0.167) | 3.2483 | 3.6494 | 3.9107 | 5.6224 | 7.0033 |
| (0.167, 0.5, −0.333) | 3.2190 | 3.7418 | 3.9662 | 6.6377 | 6.8198 |
| (0.333, 0, 0.5) | 3.2425 | 3.7735 | 3.9657 | 5.8774 | 6.6025 |
| (0, 0.5, 0.333) | 3.2199 | 3.7380 | 3.9655 | 6.5475 | 6.8392 |
| (0.083, 0.083, 0) | 3.2438 | 3.6232 | 3.9013 | 5.6243 | 7.2402 |
| (0, 0.083, 0.083) | 3.2445 | 3.6261 | 3.9085 | 5.6251 | 7.2028 |
| (0, 0.083, 0) | 3.2439 | 3.6223 | 3.9013 | 5.6260 | 7.1996 |
| (0.167, 0, −0.167) | 3.2506 | 3.6572 | 3.9120 | 5.6261 | 7.1123 |
| (0.167, −0.167, 0.5) | 3.2324 | 3.7538 | 3.9618 | 5.9780 | 6.6308 |
| (0.083, 0, 0.083) | 3.2467 | 3.6293 | 3.9082 | 5.6280 | 6.9820 |
| (0.5, 0, 0.333) | 3.2450 | 3.7606 | 3.9602 | 5.8506 | 6.7453 |
| (0.333, 0, −0.417) | 3.2441 | 3.7652 | 3.9597 | 5.8017 | 6.7802 |
| (0.25, −0.083, −0.417) | 3.2412 | 3.7507 | 3.9595 | 5.8146 | 6.7693 |
| (0.333, −0.333, 0.333) | 3.2108 | 3.7657 | 3.9583 | 6.3436 | 6.9832 |
| (0.333, −0.083, −0.333) | 3.2444 | 3.7416 | 3.9583 | 5.7815 | 7.0249 |
| (0.167, 0.167, 0.333) | 3.2367 | 3.7099 | 3.9577 | 5.9388 | 6.6041 |
| (0.333, 0, 0.333) | 3.2427 | 3.7478 | 3.9574 | 6.0536 | 6.3006 |
| (0.5, 0.333, −0.333) | 3.2208 | 3.7655 | 3.9574 | 6.3051 | 7.0697 |
| (0.167, −0.167, −0.333) | 3.2402 | 3.7170 | 3.9566 | 5.8216 | 7.0171 |
| (0.167, 0, 0) | 3.2492 | 3.6273 | 3.9064 | 5.6330 | 7.0442 |
| (0.083, −0.083, −0.083) | 3.2464 | 3.6295 | 3.9090 | 5.6333 | 7.2533 |
| (0.417, 0, −0.333) | 3.2460 | 3.7559 | 3.9555 | 5.7848 | 6.9407 |
| (0.167, 0.167, 0.5) | 3.2385 | 3.7426 | 3.9545 | 6.0794 | 6.3902 |
| (0.083, 0.083, −0.083) | 3.2444 | 3.6352 | 3.8981 | 5.6369 | 7.1213 |
| (0.167, −0.083, −0.417) | 3.2426 | 3.7357 | 3.9516 | 5.8215 | 6.6430 |
| (0, 0.167, 0.333) | 3.2395 | 3.7017 | 3.9514 | 5.8327 | 6.8102 |
| (0, 0.167, 0.5) | 3.2383 | 3.7360 | 3.9511 | 5.9983 | 6.4855 |
| (0.25, −0.083, −0.333) | 3.2449 | 3.7277 | 3.9510 | 5.7508 | 6.9601 |
| (0.25, 0, −0.417) | 3.2449 | 3.7494 | 3.9508 | 5.8114 | 6.6326 |
| (0.167, −0.333, 0.333) | 3.2108 | 3.7555 | 3.9502 | 6.4384 | 6.7538 |
| (0.083, 0.083, 0.083) | 3.2439 | 3.6280 | 3.9103 | 5.6388 | 7.1107 |
| (0.333, −0.167, 0.333) | 3.2260 | 3.7675 | 3.9496 | 6.0680 | 6.6272 |
| (0.5, 0.167, −0.333) | 3.2341 | 3.7711 | 3.9495 | 5.9441 | 7.0073 |
| (0.083, 0.25, 0.25) | 3.2297 | 3.6843 | 3.9483 | 5.9193 | 7.1169 |
| (0.333, 0, −0.333) | 3.2467 | 3.7441 | 3.9481 | 5.7466 | 6.9507 |
| (0, 0, 0.167) | 3.2465 | 3.6478 | 3.9123 | 5.6409 | 6.8979 |
| (0.417, 0.083, −0.333) | 3.2434 | 3.7606 | 3.9478 | 5.8127 | 6.9743 |
| (0.167, 0, 0.5) | 3.2443 | 3.7426 | 3.9477 | 5.9316 | 6.3500 |
| (0.333, 0.333, −0.333) | 3.2259 | 3.7543 | 3.9477 | 6.3195 | 6.8826 |
| (0, 0.25, 0.25) | 3.2336 | 3.6843 | 3.9472 | 5.9047 | 7.2154 |
| (0.25, 0.083, 0.25) | 3.2443 | 3.6957 | 3.9468 | 5.9156 | 6.4687 |
| (0.167, 0.083, −0.083) | 3.2467 | 3.6408 | 3.8990 | 5.6424 | 7.2192 |
| (0.083, −0.083, −0.417) | 3.2440 | 3.7241 | 3.9460 | 5.8348 | 6.5489 |
| (0.167, −0.083, −0.333) | 3.2455 | 3.7133 | 3.9446 | 5.7412 | 6.8397 |
| (0.333, −0.083, −0.25) | 3.2484 | 3.7110 | 3.9445 | 5.7656 | 7.0075 |
| (0.083, −0.083, −0.167) | 3.2472 | 3.6481 | 3.9190 | 5.6448 | 7.1304 |
| (0.167, 0.083, 0) | 3.2458 | 3.6291 | 3.9032 | 5.6449 | 7.1798 |
| (0.167, 0, −0.417) | 3.2459 | 3.7340 | 3.9426 | 5.8252 | 6.5187 |
| (0.167, 0, 0.333) | 3.2429 | 3.7197 | 3.9425 | 5.9577 | 6.3111 |
| (0, 0.333, −0.333) | 3.2211 | 3.7445 | 3.9411 | 6.4065 | 6.6724 |
| (0.5, 0.167, 0.167) | 3.2462 | 3.6887 | 3.9410 | 6.0540 | 6.5675 |
| (0.083, −0.167, −0.25) | 3.2421 | 3.6797 | 3.9408 | 5.7659 | 7.1074 |
| (0.417, 0, −0.25) | 3.2493 | 3.7252 | 3.9407 | 5.7791 | 6.8718 |
| (0.083, −0.083, −0.333) | 3.2454 | 3.7026 | 3.9406 | 5.7488 | 6.7335 |
| (0.167, 0.083, 0.25) | 3.2435 | 3.6837 | 3.9404 | 5.8154 | 6.5983 |
| (0, 0.167, 0.25) | 3.2401 | 3.6751 | 3.9402 | 5.7714 | 7.0038 |
| (0.25, 0, −0.333) | 3.2474 | 3.7286 | 3.9400 | 5.7318 | 6.8280 |
| (0.333, 0.083, −0.333) | 3.2450 | 3.7479 | 3.9399 | 5.7925 | 6.8739 |
| (0.167, 0.333, −0.333) | 3.2253 | 3.7435 | 3.9395 | 6.3319 | 6.7591 |
| (0.083, −0.083, 0) | 3.2451 | 3.6263 | 3.9033 | 5.6499 | 7.0997 |
| (0, 0, 0.5) | 3.2469 | 3.7268 | 3.9386 | 5.9129 | 6.3165 |
| (0.333, 0.167, 0.167) | 3.2428 | 3.6759 | 3.9384 | 5.9371 | 6.6948 |
| (0.25, −0.083, −0.25) | 3.2484 | 3.6982 | 3.9384 | 5.7132 | 7.1316 |
| (0, 0.083, 0.167) | 3.2451 | 3.6448 | 3.9196 | 5.6509 | 7.0258 |
| (0.167, −0.167, 0.333) | 3.2271 | 3.7460 | 3.9369 | 6.1981 | 6.3151 |
| (0.333, 0.167, −0.333) | 3.2398 | 3.7518 | 3.9361 | 5.9132 | 6.8320 |
| (0.333, −0.167, −0.167) | 3.2449 | 3.6831 | 3.9356 | 5.9074 | 6.8618 |
| (0, 0.083, −0.083) | 3.2435 | 3.6351 | 3.8998 | 5.6535 | 7.0196 |
| (0.25, 0, −0.167) | 3.2522 | 3.6695 | 3.9158 | 5.6537 | 7.1839 |
| (0.5, 0.333, 0.167) | 3.2292 | 3.7013 | 3.9351 | 6.3199 | 6.9328 |
| (0.083, 0.083, 0.25) | 3.2437 | 3.6748 | 3.9347 | 5.7442 | 6.7203 |
| (0.333, 0, −0.25) | 3.2500 | 3.7143 | 3.9340 | 5.7150 | 7.0565 |
| (0.167, 0, −0.333) | 3.2478 | 3.7139 | 3.9333 | 5.7340 | 6.7087 |
| (0.167, 0, 0.25) | 3.2440 | 3.6923 | 3.9333 | 5.8502 | 6.4678 |
| (0.167, −0.083, −0.25) | 3.2480 | 3.6848 | 3.9333 | 5.6872 | 7.0419 |
| (0.25, 0.083, 0.167) | 3.2465 | 3.6659 | 3.9325 | 5.8142 | 6.6464 |
| (0.333, 0.333, 0.167) | 3.2227 | 3.6911 | 3.9324 | 6.1681 | 7.1659 |
| (0.333, −0.333, −0.167) | 3.2294 | 3.6997 | 3.9323 | 6.3156 | 6.9721 |
| (0.333, 0, 0.167) | 3.2489 | 3.6850 | 3.9319 | 5.9455 | 6.4071 |
| (0.25, 0.083, −0.333) | 3.2458 | 3.7327 | 3.9316 | 5.7904 | 6.7418 |
| (0, 0.083, 0.25) | 3.2450 | 3.6716 | 3.9312 | 5.7020 | 6.8283 |
| (0.5, 0, 0.167) | 3.2520 | 3.6955 | 3.9311 | 5.8888 | 6.5615 |
| (0.417, 0.083, −0.25) | 3.2458 | 3.7328 | 3.9308 | 5.7911 | 6.9940 |
| (0.083, −0.083, −0.25) | 3.2467 | 3.6751 | 3.9307 | 5.6839 | 6.9316 |
| (0, 0, 0.333) | 3.2461 | 3.7022 | 3.9304 | 5.7860 | 6.5230 |
| (0.167, 0.167, 0.167) | 3.2372 | 3.6569 | 3.9302 | 5.7876 | 6.9745 |
| (0.25, 0, −0.083) | 3.2525 | 3.6460 | 3.9096 | 5.6587 | 7.0563 |
| (0.333, −0.083, −0.167) | 3.2511 | 3.6802 | 3.9300 | 5.7734 | 6.8970 |
| (0.083, 0, −0.333) | 3.2473 | 3.7043 | 3.9299 | 5.7502 | 6.6114 |
| (0.25, 0, 0.167) | 3.2471 | 3.6737 | 3.9280 | 5.8494 | 6.5129 |
| (0.167, −0.167, −0.167) | 3.2433 | 3.6633 | 3.9278 | 5.7712 | 7.2807 |
| (0.083, 0.25, 0.167) | 3.2286 | 3.6621 | 3.9278 | 5.8834 | 7.3030 |
| (0.167, −0.083, −0.167) | 3.2491 | 3.6569 | 3.9211 | 5.6615 | 7.2389 |
| (0.167, −0.333, −0.167) | 3.2274 | 3.6883 | 3.9273 | 6.1638 | 7.1963 |
| (0.167, 0.083, 0.167) | 3.2446 | 3.6551 | 3.9273 | 5.7336 | 6.7873 |
| (0.25, 0, −0.25) | 3.2502 | 3.6998 | 3.9272 | 5.6786 | 7.0246 |
| (0.167, 0.333, 0.167) | 3.2169 | 3.6798 | 3.9270 | 6.0795 | 7.2665 |
| (0, 0.25, 0.167) | 3.2325 | 3.6624 | 3.9270 | 5.8809 | 7.3883 |
| (0.417, 0, −0.167) | 3.2528 | 3.6918 | 3.9268 | 5.7909 | 6.7666 |
| (0.083, 0.167, 0.167) | 3.2373 | 3.6513 | 3.9266 | 5.7492 | 7.0938 |
| (0.083, 0, 0.25) | 3.2449 | 3.6815 | 3.9265 | 5.7612 | 6.5922 |
| (0.083, −0.167, −0.167) | 3.2422 | 3.6546 | 3.9254 | 5.7408 | 7.2965 |
| (0.167, 0.083, −0.333) | 3.2460 | 3.7197 | 3.9253 | 5.7998 | 6.6343 |
| (0.25, −0.083, −0.167) | 3.2503 | 3.6689 | 3.9251 | 5.7039 | 7.1165 |
| (0, 0.167, 0.167) | 3.2398 | 3.6504 | 3.9249 | 5.7340 | 7.1967 |
| (0, 0.333, 0.167) | 3.2254 | 3.6784 | 3.9246 | 6.0772 | 7.3335 |
| (0, 0.167, −0.333) | 3.2352 | 3.7267 | 3.9236 | 6.0054 | 6.4761 |
| (0.333, 0.083, −0.25) | 3.2473 | 3.7206 | 3.9236 | 5.7443 | 7.0488 |
| (0.167, −0.083, −0.083) | 3.2483 | 3.6377 | 3.9113 | 5.6653 | 7.1479 |
| (0.417, 0.083, 0.083) | 3.2528 | 3.6628 | 3.9233 | 5.9103 | 6.5477 |
| (0.167, 0.167, −0.333) | 3.2404 | 3.7290 | 3.9229 | 5.9304 | 6.6202 |
| (0.083, 0.083, 0.167) | 3.2440 | 3.6474 | 3.9226 | 5.6796 | 6.9152 |
| (0.167, 0, −0.25) | 3.2496 | 3.6861 | 3.9220 | 5.6664 | 6.9096 |
| (0.167, 0, 0.167) | 3.2461 | 3.6619 | 3.9224 | 5.7537 | 6.6502 |
| (0, 0, 0.25) | 3.2462 | 3.6760 | 3.9217 | 5.7045 | 6.7022 |
| (0.333, 0, −0.167) | 3.2530 | 3.6824 | 3.9213 | 5.7089 | 6.9894 |
| (0.333, 0.083, 0.083) | 3.2508 | 3.6547 | 3.9212 | 5.8232 | 6.6752 |
| (0.167, 0.083, −0.167) | 3.2474 | 3.6651 | 3.9022 | 5.6683 | 7.0299 |
| (0.333, 0, 0.083) | 3.2520 | 3.6585 | 3.9201 | 5.8506 | 6.5489 |
| (0.083, 0, −0.25) | 3.2480 | 3.6775 | 3.9200 | 5.6748 | 6.8032 |
| (0.333, −0.083, −0.083) | 3.2516 | 3.6585 | 3.9186 | 5.8058 | 6.7641 |
| (0.25, 0.083, 0.083) | 3.2480 | 3.6443 | 3.9177 | 5.7383 | 6.8328 |
| (0.417, 0, −0.083) | 3.2549 | 3.6656 | 3.9177 | 5.8202 | 6.6567 |
| (0.25, 0.083, −0.083) | 3.2494 | 3.6509 | 3.9019 | 5.6717 | 7.2085 |
| (0.417, 0.083, −0.167) | 3.2489 | 3.7003 | 3.9171 | 5.7896 | 6.9067 |
| (0.25, 0, 0.083) | 3.2499 | 3.6481 | 3.9168 | 5.7577 | 6.6915 |

BoltzTraP2 returned 4.0012 eV for the valence band's top and 5.5876 eV for the conduction band's bottom. Their difference is a gap of 1.586 eV, against 1.582 eV in the run that relaxed the cell, which had rVV10 and other settings. A semilocal gap is too narrow, and a hybrid functional widens it by mixing in exact exchange. In separate runs in our DFT code, the dielectric-dependent hybrid of r²SCAN made this state's gap 2.170 eV wider than r²SCAN did, so for transport the two sides were moved that much further apart. That matters only for carriers that heat excites across it, and leaves the masses as they are.

A series can swing between its points, so 40 further k-points beside the edges were calculated and kept out of the fit:

| k | V1 calculated | V1 fitted | C1 calculated | C1 fitted |
| --- | --- | --- | --- | --- |
| (0.005, −0.012, −0.007) | 3.9027 | 3.9027 | 5.5884 | 5.5884 |
| (−0.026, −0.009, 0.019) | 3.9026 | 3.9026 | 5.5886 | 5.5886 |
| (−0.016, 0.032, −0.047) | 3.9026 | 3.9027 | 5.6037 | 5.6038 |
| (−0.068, 0.059, 0.038) | 3.9046 | 3.9047 | 5.6138 | 5.6137 |
| (0.005, −0.012, 0.159) | 3.9107 | 3.9107 | 5.6429 | 5.6428 |
| (−0.026, −0.009, 0.185) | 3.9125 | 3.9125 | 5.6474 | 5.6473 |
| (−0.016, 0.032, 0.12) | 3.9097 | 3.9098 | 5.6101 | 5.6103 |
| (−0.068, 0.059, 0.205) | 3.9215 | 3.9215 | 5.6478 | 5.6477 |
| (0.171, −0.012, −0.007) | 3.9066 | 3.9066 | 5.6376 | 5.6374 |
| (0.14, −0.009, 0.019) | 3.9063 | 3.9063 | 5.6295 | 5.6294 |
| (0.15, 0.032, −0.047) | 3.9032 | 3.9032 | 5.6121 | 5.6124 |
| (0.099, 0.059, 0.038) | 3.9055 | 3.9056 | 5.6180 | 5.6180 |
| (0.171, −0.012, −0.174) | 3.9143 | 3.9143 | 5.6295 | 5.6293 |
| (0.14, −0.009, −0.148) | 3.9104 | 3.9105 | 5.6163 | 5.6165 |
| (0.15, 0.032, −0.214) | 3.9127 | 3.9127 | 5.6554 | 5.6552 |
| (0.099, 0.059, −0.129) | 3.9017 | 3.9016 | 5.6319 | 5.6316 |
| (0.171, 0.488, 0.493) | 3.9930 | 3.9930 | 6.6236 | 6.6320 |
| (0.14, 0.491, −0.481) | 3.9916 | 3.9916 | 6.6234 | 6.6211 |
| (0.15, −0.468, 0.453) | 3.9903 | 3.9902 | 6.5986 | 6.5847 |
| (0.099, −0.441, −0.462) | 3.9905 | 3.9905 | 6.4772 | 6.5183 |
| (0.338, −0.012, −0.174) | 3.9239 | 3.9240 | 5.7168 | 5.7167 |
| (0.307, −0.009, −0.148) | 3.9183 | 3.9183 | 5.6926 | 5.6927 |
| (0.317, 0.032, −0.214) | 3.9226 | 3.9227 | 5.6985 | 5.6985 |
| (0.265, 0.059, −0.129) | 3.9065 | 3.9065 | 5.6668 | 5.6666 |
| (0.338, 0.488, 0.493) | 3.9983 | 3.9983 | 6.7671 | 6.7714 |
| (0.307, 0.491, −0.481) | 3.9966 | 3.9967 | 6.7569 | 6.7539 |
| (0.317, −0.468, 0.453) | 3.9957 | 3.9958 | 6.6713 | 6.6768 |
| (0.265, −0.441, −0.462) | 3.9957 | 3.9957 | 6.5523 | 6.6077 |
| (0.338, −0.345, 0.493) | 3.9929 | 3.9929 | 6.3323 | 6.3390 |
| (0.307, −0.342, −0.481) | 3.9930 | 3.9930 | 6.3045 | 6.3118 |
| (0.317, −0.302, 0.453) | 3.9832 | 3.9833 | 6.2289 | 6.2222 |
| (0.265, −0.274, −0.462) | 3.9850 | 3.9850 | 6.1184 | 6.1052 |
| (−0.495, 0.322, 0.493) | 3.9931 | 3.9931 | 6.3736 | 6.3661 |
| (0.474, 0.325, −0.481) | 3.9900 | 3.9900 | 6.3923 | 6.3924 |
| (0.484, 0.365, 0.453) | 3.9970 | 3.9970 | 6.5428 | 6.5619 |
| (0.432, 0.392, −0.462) | 3.9922 | 3.9922 | 6.6177 | 6.6650 |
| (−0.495, 0.488, 0.493) | 4.0013 | 4.0013 | 6.8450 | 6.8519 |
| (0.474, 0.491, −0.481) | 4.0006 | 4.0007 | 6.8558 | 6.8533 |
| (0.484, −0.468, 0.453) | 3.9981 | 3.9980 | 6.7747 | 6.8050 |
| (0.432, −0.441, −0.462) | 3.9999 | 3.9999 | 6.6826 | 6.7488 |

Over all the bands, weighted by how near each level is to its edge, the root mean square miss is 0.2 meV. The series doesn't overshoot the calculated edges.

### Valleys and band edges

A valley is a minimum of a band's distance from the gap. Minima with a barrier of under 15 meV between them count as one valley, which is placed at a point of symmetry if it holds one, and its depth is that of its lowest point. These lie within 0.3 eV of their edge. Copies are those that symmetry makes, less any that are joined in that way, and more copies or bands hold more carriers at the same energy.

| Carriers | k | Depth (eV) | Copies | Bands |
| --- | --- | --- | --- | --- |
| holes | (0.5, 0.5, 0.5) | 0.000 | 1 | 1 |
| holes | (0.5, 0, 0.5) | 0.212 | 1 | 1 |
| electrons | (0, 0, 0) | 0.000 | 1 | 1 |

The highest valence band is 0.13 eV wide among the calculated points, and the lowest conduction band 1.27 eV.

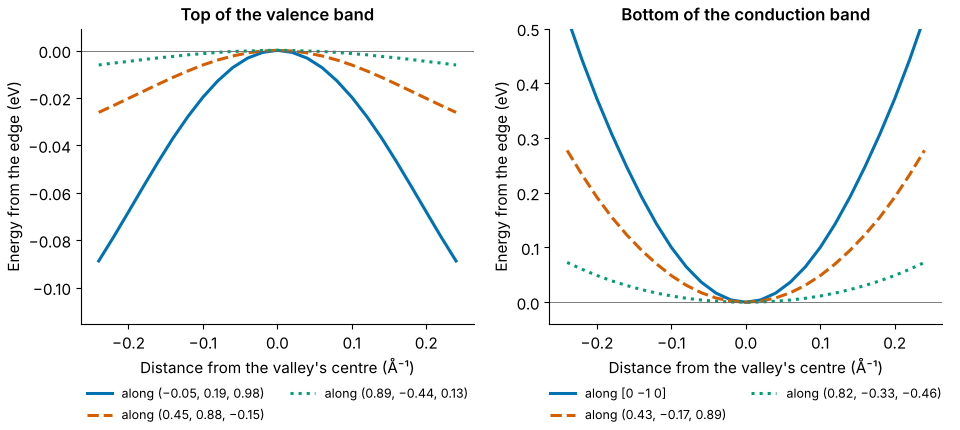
The interpolated bands of Rb3Li2Tl2Ag2Sb9O27 (S23) near each edge, in r²SCAN, along the three principal axes of that side's conductivity. Thick lines are the band at the edge, and thin ones any of the next three that come into view. The two panels have their own scales.

The band at the holes' edge, in eV from that edge, through k = (0.5, 0.5, 0.5):

| Distance (Å⁻¹) | Along (−0.05, 0.19, 0.98) | Along (0.45, 0.88, −0.15) | Along (0.89, −0.44, 0.13) |
| --- | --- | --- | --- |
| −0.24 | −0.0888 | −0.0261 | −0.0061 |
| −0.22 | −0.0787 | −0.0232 | −0.0053 |
| −0.20 | −0.0681 | −0.0202 | −0.0046 |
| −0.18 | −0.0574 | −0.0172 | −0.0038 |
| −0.16 | −0.0469 | −0.0142 | −0.0031 |
| −0.14 | −0.0369 | −0.0113 | −0.0025 |
| −0.12 | −0.0278 | −0.0086 | −0.0018 |
| −0.10 | −0.0197 | −0.0061 | −0.0013 |
| −0.08 | −0.0128 | −0.0040 | −0.0008 |
| −0.06 | −0.0072 | −0.0023 | −0.0004 |
| −0.04 | −0.0032 | −0.0010 | −0.0002 |
| −0.02 | −0.0008 | −0.0002 | 0.0000 |
| 0.00 | 0.0001 | 0.0001 | 0.0001 |
| 0.02 | −0.0008 | −0.0002 | 0.0000 |
| 0.04 | −0.0032 | −0.0010 | −0.0002 |
| 0.06 | −0.0072 | −0.0023 | −0.0004 |
| 0.08 | −0.0128 | −0.0040 | −0.0008 |
| 0.10 | −0.0197 | −0.0061 | −0.0013 |
| 0.12 | −0.0278 | −0.0086 | −0.0018 |
| 0.14 | −0.0369 | −0.0113 | −0.0025 |
| 0.16 | −0.0469 | −0.0142 | −0.0031 |
| 0.18 | −0.0574 | −0.0172 | −0.0038 |
| 0.20 | −0.0681 | −0.0202 | −0.0046 |
| 0.22 | −0.0787 | −0.0232 | −0.0053 |
| 0.24 | −0.0888 | −0.0261 | −0.0061 |

Its rise is its mean move away from the gap at ±0.04 Å⁻¹, and a parabola has m/mₑ = 3.81 eV Å² × k² over that rise. These masses are the fitted series' at this one point, and the next section's average over all the warm carriers.

| Along | Rise (meV) | Mass (mₑ) |
| --- | --- | --- |
| (−0.05, 0.19, 0.98) | 3.30 | 1.8 |
| (0.45, 0.88, −0.15) | 1.10 | 5.5 |
| (0.89, −0.44, 0.13) | 0.30 | 20 |

The band at the electrons' edge, in eV from that edge, through k = (0, 0, 0):

| Distance (Å⁻¹) | Along [0 −1 0] | Along (0.43, −0.17, 0.89) | Along (0.82, −0.33, −0.46) |
| --- | --- | --- | --- |
| −0.24 | 0.5214 | 0.2775 | 0.0727 |
| −0.22 | 0.4431 | 0.2330 | 0.0602 |
| −0.20 | 0.3719 | 0.1919 | 0.0489 |
| −0.18 | 0.3071 | 0.1553 | 0.0390 |
| −0.16 | 0.2474 | 0.1232 | 0.0305 |
| −0.14 | 0.1925 | 0.0949 | 0.0231 |
| −0.12 | 0.1431 | 0.0700 | 0.0167 |
| −0.10 | 0.1002 | 0.0486 | 0.0114 |
| −0.08 | 0.0647 | 0.0310 | 0.0072 |
| −0.06 | 0.0369 | 0.0174 | 0.0040 |
| −0.04 | 0.0166 | 0.0077 | 0.0018 |
| −0.02 | 0.0042 | 0.0019 | 0.0004 |
| 0.00 | 0.0000 | 0.0000 | 0.0000 |
| 0.02 | 0.0042 | 0.0019 | 0.0004 |
| 0.04 | 0.0166 | 0.0077 | 0.0018 |
| 0.06 | 0.0369 | 0.0174 | 0.0040 |
| 0.08 | 0.0647 | 0.0310 | 0.0072 |
| 0.10 | 0.1002 | 0.0486 | 0.0114 |
| 0.12 | 0.1431 | 0.0700 | 0.0167 |
| 0.14 | 0.1925 | 0.0949 | 0.0231 |
| 0.16 | 0.2474 | 0.1232 | 0.0305 |
| 0.18 | 0.3071 | 0.1553 | 0.0390 |
| 0.20 | 0.3719 | 0.1919 | 0.0489 |
| 0.22 | 0.4431 | 0.2330 | 0.0602 |
| 0.24 | 0.5214 | 0.2775 | 0.0727 |

Its rises and masses are found in the same way.

| Along | Rise (meV) | Mass (mₑ) |
| --- | --- | --- |
| [0 −1 0] | 16.60 | 0.37 |
| (0.43, −0.17, 0.89) | 7.70 | 0.79 |
| (0.82, −0.33, −0.46) | 1.80 | 3.4 |

### Effective masses

The mass that counts for conduction averages over every valley and band that the carriers occupy. With one time τ between collisions, σ = ne²τ/m, so the calculated σ/τ and n give the tensor 1/m without any knowledge of τ.

For holes at 300 K, BoltzTraP2 returned these densities and conductivities, with σ/τ in 10¹⁶ S/(m s):

| Fermi level into the band (eV) | Holes per cm³ | xx | xy | xz | yy | yz | zz |
| --- | --- | --- | --- | --- | --- | --- | --- |
| −0.280 | 1.03×10¹⁶ | 0.0007 | 0.0005 | −0.0005 | 0.0018 | 0.0016 | 0.0094 |
| −0.260 | 2.24×10¹⁶ | 0.0015 | 0.0010 | −0.0011 | 0.0040 | 0.0034 | 0.0203 |
| −0.240 | 4.85×10¹⁶ | 0.0033 | 0.0022 | −0.0025 | 0.0086 | 0.0074 | 0.0440 |
| −0.220 | 1.05×10¹⁷ | 0.0072 | 0.0048 | −0.0054 | 0.0186 | 0.0161 | 0.0955 |
| −0.200 | 2.28×10¹⁷ | 0.0155 | 0.0104 | −0.0116 | 0.0404 | 0.0349 | 0.2069 |
| −0.180 | 4.94×10¹⁷ | 0.0337 | 0.0225 | −0.0252 | 0.0875 | 0.0756 | 0.4484 |
| −0.160 | 1.07×10¹⁸ | 0.0729 | 0.0488 | −0.0546 | 0.1896 | 0.1639 | 0.9714 |
| −0.140 | 2.32×10¹⁸ | 0.1578 | 0.1057 | −0.1182 | 0.4104 | 0.3549 | 2.1030 |
| −0.120 | 5.01×10¹⁸ | 0.3409 | 0.2282 | −0.2552 | 0.8869 | 0.7677 | 4.5463 |
| −0.100 | 1.08×10¹⁹ | 0.7337 | 0.4910 | −0.5491 | 1.9103 | 1.6563 | 9.7976 |
| −0.080 | 2.32×10¹⁹ | 1.5666 | 1.0471 | −1.1709 | 4.0847 | 3.5547 | 20.9747 |
| −0.060 | 4.94×10¹⁹ | 3.2894 | 2.1933 | −2.4518 | 8.6026 | 7.5442 | 44.2834 |

Between those rows, the 1.0×10¹⁷ holes per cm³ of a net doping of 10¹⁷ have this σ/τ, in the same unit:

```
    0.006815     0.004565    -0.005106
    0.004565     0.017722     0.015317
   -0.005106     0.015317     0.090804
```

Dividing by ne²/mₑ = 0.2818, also in that unit, gives 1/m in 1/mₑ:

```
    0.02418     0.01620    -0.01812
    0.01620     0.06289     0.05436
   -0.01812     0.05436     0.32223
```

Its principal masses are 3.0 along (−0.05, 0.19, 0.98), 16 along (0.45, 0.88, −0.15) and over 30 along (0.89, −0.44, 0.13). The conductivity mass of grains side by side is their harmonic mean, 7.33 mₑ. The Fermi level lies 0.221 eV from the edge, inside the gap, where one parabolic band of free electrons would hold 4.81×10¹⁵ per cm³. The density-of-states mass is therefore (1.00×10¹⁷/4.81×10¹⁵)^(2/3) = 7.56 mₑ.

With four different tenths of the k-points left out of the fit, though never the two at the edges, the conductivity mass is 7.325, 7.308, 7.322 and 7.330. Its largest change, 0.022 mₑ, is taken as the error from the sampling.

For electrons at 300 K, BoltzTraP2 returned these densities and conductivities, with σ/τ in 10¹⁶ S/(m s):

| Fermi level into the band (eV) | Electrons per cm³ | xx | xy | xz | yy | yz | zz |
| --- | --- | --- | --- | --- | --- | --- | --- |
| −0.200 | 1.05×10¹⁶ | 0.0247 | 0.0216 | 0.0106 | 0.0696 | −0.0046 | 0.0321 |
| −0.180 | 2.27×10¹⁶ | 0.0535 | 0.0469 | 0.0230 | 0.1509 | −0.0099 | 0.0695 |
| −0.160 | 4.93×10¹⁶ | 0.1159 | 0.1016 | 0.0499 | 0.3270 | −0.0215 | 0.1505 |
| −0.140 | 1.07×10¹⁷ | 0.2510 | 0.2200 | 0.1080 | 0.7082 | −0.0467 | 0.3260 |
| −0.120 | 2.31×10¹⁷ | 0.5431 | 0.4760 | 0.2338 | 1.5323 | −0.1009 | 0.7053 |
| −0.100 | 4.98×10¹⁷ | 1.1726 | 1.0276 | 0.5047 | 3.3081 | −0.2179 | 1.5226 |
| −0.080 | 1.07×10¹⁸ | 2.5204 | 2.2081 | 1.0846 | 7.1091 | −0.4684 | 3.2725 |
| −0.060 | 2.28×10¹⁸ | 5.3667 | 4.6987 | 2.3087 | 15.1322 | −0.9972 | 6.9668 |
| −0.040 | 4.76×10¹⁸ | 11.2153 | 9.8063 | 4.8216 | 31.6005 | −2.0831 | 14.5534 |
| −0.020 | 9.61×10¹⁸ | 22.6407 | 19.7472 | 9.7214 | 63.7068 | −4.2022 | 29.3564 |
| 0.000 | 1.83×10¹⁹ | 43.2135 | 37.5325 | 18.5147 | 121.3150 | −8.0104 | 55.9502 |
| +0.020 | 3.23×10¹⁹ | 76.4469 | 65.9890 | 32.6477 | 213.8770 | −14.1430 | 98.7392 |
| +0.040 | 5.25×10¹⁹ | 124.2660 | 106.4480 | 52.8621 | 346.1330 | −22.9253 | 159.9380 |
| +0.060 | 7.86×10¹⁹ | 186.4880 | 158.4450 | 79.0550 | 516.8870 | −34.2795 | 238.9690 |

Between those rows, the 1.0×10¹⁷ electrons per cm³ of a net doping of 10¹⁷ have this σ/τ, in the same unit:

```
    0.2352     0.2062     0.1012
    0.2062     0.6637    -0.0437
    0.1012    -0.0437     0.3055
```

Dividing by ne²/mₑ = 0.2818, also in that unit, gives 1/m in 1/mₑ:

```
    0.835     0.732     0.359
    0.732     2.355    -0.155
    0.359    -0.155     1.084
```

Its principal masses are 0.38 along [0 1 0], 0.78 along (0.43, −0.17, 0.89) and 3.0 along (0.82, −0.33, −0.46). The conductivity mass of grains side by side is their harmonic mean, 0.702 mₑ. The Fermi level lies 0.142 eV from the edge, inside the gap, where one parabolic band of free electrons would hold 1.04×10¹⁷ per cm³. The density-of-states mass is therefore (1.00×10¹⁷/1.04×10¹⁷)^(2/3) = 0.972 mₑ.

With four different tenths of the k-points left out of the fit, though never the two at the edges, the conductivity mass is 0.7015, 0.7014, 0.7011 and 0.7020. Its largest change, 8.9×10⁻⁴ mₑ, is taken as the error from the sampling. BoltzTraP2's four fits and sums, for both carriers, took 14 s on 4 CPUs (AMD EPYC).

Hotter carriers reach further from the edge, where a band is no longer a parabola and other valleys begin:

| Carriers | T (K) | Lightest | Middle | Heaviest | Conductivity mass | Density-of-states mass |
| --- | --- | --- | --- | --- | --- | --- |
| holes | 300 | 3.00 | 16.2 | over 30 | 7.33 | 7.56 |
| holes | 600 | 4.93 | over 30 | over 30 | 12.3 | 6.27 |
| holes | 900 | 7.01 | over 30 | over 30 | 17.6 | 5.32 |
| electrons | 300 | 0.377 | 0.776 | 2.98 | 0.702 | 0.972 |
| electrons | 600 | 0.389 | 0.795 | 3.00 | 0.721 | 0.968 |
| electrons | 900 | 0.402 | 0.850 | 3.26 | 0.756 | 0.974 |

### The undoped crystal

A band holds carriers as N = 2(m kT/2πħ²)^(3/2) levels at its edge would, with m the density-of-states mass above. Heat then excites nᵢ = √(N_c N_v) exp(−E_g/2kT) of each kind. The gap is 1.586 + 2.170 = 3.756 eV, with the correction from the dielectric-dependent hybrid of r²SCAN, and is kept at its value for atoms at rest. Hybrids differ in how much exact exchange they mix in, and so in the gap. In the calculation of this polymorph's optics, HSE06 widens it by 2.677 − 1.563 = 1.114 eV. That would multiply nᵢ at 300 K by exp((2.170 − 1.114) eV/2kT), which is about 7.4×10⁸, and shows how uncertain nᵢ is.

| T (K) | N_c (per cm³) | N_v (per cm³) | E_g/2kT | nᵢ (per cm³) | Fermi level above the valence top (eV) |
| --- | --- | --- | --- | --- | --- |
| 300 | 2.40×10¹⁹ | 5.22×10²⁰ | 72.65 | 3.14×10⁻¹² | 1.918 |
| 600 | 6.76×10¹⁹ | 1.12×10²¹ | 36.33 | 46000 | 1.951 |
| 900 | 1.25×10²⁰ | 1.60×10²¹ | 24.22 | 1.36×10¹⁰ | 1.977 |

### The Hall effect

With one kind of carrier alone, a Hall measurement gives n/r in place of the carriers' density n. With one time between collisions, the factor r is 1 for a single parabolic band, and departs from it where bands are warped or where light and heavy carriers conduct together. The sums were taken on a mesh of 75×63×55. For each carrier, S is the sum of v²(−∂f/∂E) along an axis, in 1/mₑ, and A is that of the slopes times the band's curvature in the plane of two axes, in 1/mₑ². For a field along axis 3, r₃ = A₁₂/(S₁S₂), and likewise for the others. None is given where the carriers would have to move along an axis with a mass over 3, since they would hop. A time that changes with energy would raise r. The fit and these sums took 4 s on 16 CPUs (AMD EPYC).

For electrons, axes 1, 2 and 3 lie along [0 −1 0], (0.43, −0.17, 0.89) and (0.82, −0.33, −0.46).

| T (K) | Per cm³ | S₁ | S₂ | S₃ | A₂₃ | A₁₃ | A₁₂ | r₁ | r₂ | r₃ |
| --- | --- | --- | --- | --- | --- | --- | --- | --- | --- | --- |
| 300 | 10¹⁷ | 2.650 | 1.288 | 0.3353 | 0.4305 | 0.8886 | 3.415 | 1.00 | 1.00 | 1.00 |
| 300 | 10¹⁹ | 2.646 | 1.288 | 0.3376 | 0.4332 | 0.8932 | 3.411 | 1.00 | 1.00 | 1.00 |
| 300 | 10²⁰ | 2.611 | 1.283 | 0.3486 | 0.4422 | 0.9096 | 3.352 | 0.99 | 1.00 | 1.00 |
| 600 | 10¹⁷ | 2.569 | 1.257 | 0.3333 | 0.4006 | 0.8537 | 3.234 | 0.96 | 1.00 | 1.00 |
| 600 | 10¹⁹ | 2.564 | 1.255 | 0.3331 | 0.3990 | 0.8518 | 3.225 | 0.95 | 1.00 | 1.00 |
| 600 | 10²⁰ | 2.523 | 1.237 | 0.3285 | 0.3772 | 0.8244 | 3.127 | 0.93 | 0.99 | 1.00 |
| 900 | 10¹⁷ | 2.484 | 1.176 | 0.3071 | 0.3141 | 0.7589 | 2.936 | 0.87 | 0.99 | 1.01 |
| 900 | 10¹⁹ | 2.481 | 1.173 | 0.3062 | 0.3109 | 0.7554 | 2.924 | 0.87 | 0.99 | 1.01 |
| 900 | 10²⁰ | 2.449 | 1.144 | 0.2968 | 0.2797 | 0.7206 | 2.816 | 0.83 | 0.99 | 1.01 |

### Limits

A mass's error bar is its largest change when a tenth of the k-points is left out of the fit. That covers the sampling alone, and not the functional or the model. Spin–orbit coupling is left out of S23, though heavy elements make up much of a band edge in the run that relaxed the cell, so that side's mass is uncertain. No Boltzmann mobility is given for holes. The holes' conductivity mass is over 3 electron masses, so they would go only about an atomic spacing between collisions, and band transport doesn't describe them. No Boltzmann mobility is given for electrons. It would need the static permittivity and the elastic constants of this cell from DFT. Whether the crystal can be doped is a question for its defects.

## Thermoelectric transport in Rb3Li2Tl2Ag2Sb9O27 (S23)

The bands are VASP's, in r²SCAN, with a Hubbard U where the polymorph has one.

The values are those of state S23, which stands for the polymorph. The bands, and any rates of scattering, are those of the calculation of the carriers.

### From the bands alone

The Seebeck coefficient S is the mean entropy that a carrier takes with it, over its charge. It depends on how the time between collisions changes with energy, and not on its size, so with few carriers, all of one kind, the bands nearly settle it. Rigid bands are filled to each doping. Two simple models show how much it hangs on the scattering: one time for all carriers, and a rate in proportion to the density of states, as sound waves give. σ/τ is the conductivity for each second of that one time. A mean S is tr(σS)/tr σ, in which each direction counts by its conductivity, so off-diagonal terms can put it outside the three entries shown. The second model's rate can turn the sign of S, which is that model's doing and no prediction. Where heat excites about as many carriers as the doping gives, electrons and holes cancel in S, which then hangs on the gap and on the ratio of their times.

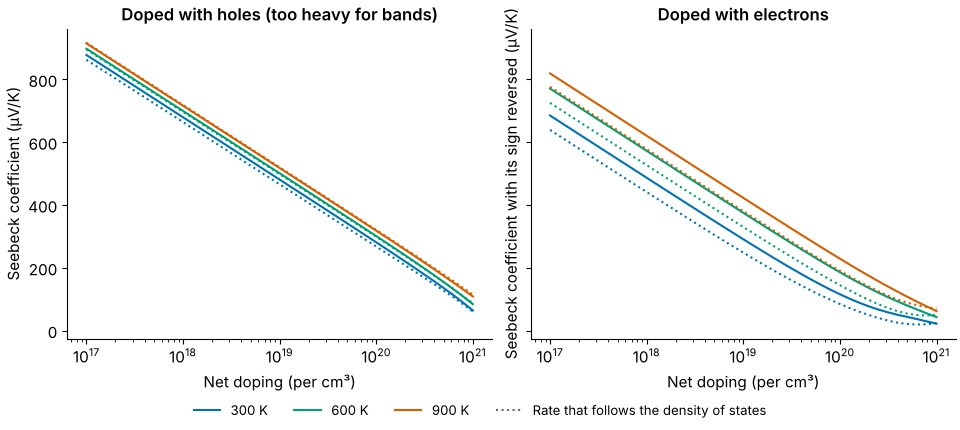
The Seebeck coefficient of Rb3Li2Tl2Ag2Sb9O27 (S23) from its bands alone, for grains side by side. Solid lines give every carrier the same time between collisions, and dotted ones a rate of scattering in proportion to the density of states. Where the carriers are too heavy for bands, the values are only formal.

With holes, which are too heavy for band transport, so that these are formal values, BoltzTraP2's sums give the following, with S in μV/K:

| T (K) | Net doping per cm³ | Fermi level into the band (eV) | S xx | S yy | S zz | Mean S | Mean S in the second model | σ/τ (S/(m s)) |
| --- | --- | --- | --- | --- | --- | --- | --- | --- |
| 300 | 10¹⁷ | −0.221 | +863 | +867 | +879 | +878 | +863 | 3.84×10¹⁴ |
| 300 | 3×10¹⁷ | −0.193 | +769 | +772 | +785 | +783 | +768 | 1.15×10¹⁵ |
| 300 | 10¹⁸ | −0.162 | +665 | +668 | +681 | +680 | +664 | 3.84×10¹⁵ |
| 300 | 3×10¹⁸ | −0.133 | +570 | +574 | +586 | +585 | +570 | 1.15×10¹⁶ |
| 300 | 10¹⁹ | −0.102 | +466 | +470 | +482 | +481 | +466 | 3.83×10¹⁶ |
| 300 | 3×10¹⁹ | −0.073 | +371 | +375 | +387 | +386 | +371 | 1.14×10¹⁷ |
| 300 | 10²⁰ | −0.041 | +266 | +270 | +283 | +281 | +268 | 3.74×10¹⁷ |
| 300 | 3×10²⁰ | −0.008 | +168 | +171 | +185 | +183 | +172 | 1.06×10¹⁸ |
| 300 | 10²¹ | +0.038 | +47 | +50 | +67 | +64 | +60 | 2.73×10¹⁸ |
| 600 | 10¹⁷ | −0.482 | +898 | +892 | +899 | +898 | +895 | 2.29×10¹⁴ |
| 600 | 3×10¹⁷ | −0.425 | +803 | +798 | +804 | +803 | +801 | 6.87×10¹⁴ |
| 600 | 10¹⁸ | −0.363 | +699 | +694 | +700 | +700 | +697 | 2.29×10¹⁵ |
| 600 | 3×10¹⁸ | −0.306 | +604 | +599 | +606 | +605 | +602 | 6.86×10¹⁵ |
| 600 | 10¹⁹ | −0.244 | +501 | +495 | +502 | +501 | +498 | 2.28×10¹⁶ |
| 600 | 3×10¹⁹ | −0.186 | +406 | +400 | +407 | +406 | +403 | 6.81×10¹⁶ |
| 600 | 10²⁰ | −0.122 | +301 | +295 | +302 | +301 | +299 | 2.22×10¹⁷ |
| 600 | 3×10²⁰ | −0.061 | +204 | +197 | +203 | +202 | +201 | 6.28×10¹⁷ |
| 600 | 10²¹ | +0.019 | +95 | +81 | +84 | +84 | +86 | 1.64×10¹⁸ |
| 900 | 10¹⁷ | −0.751 | +929 | +915 | +913 | +915 | +917 | 1.61×10¹⁴ |
| 900 | 3×10¹⁷ | −0.665 | +834 | +821 | +819 | +820 | +822 | 4.82×10¹⁴ |
| 900 | 10¹⁸ | −0.572 | +730 | +717 | +715 | +716 | +719 | 1.60×10¹⁵ |
| 900 | 3×10¹⁸ | −0.487 | +635 | +622 | +620 | +622 | +624 | 4.81×10¹⁵ |
| 900 | 10¹⁹ | −0.393 | +532 | +519 | +516 | +518 | +520 | 1.60×10¹⁶ |
| 900 | 3×10¹⁹ | −0.308 | +437 | +424 | +421 | +423 | +425 | 4.78×10¹⁶ |
| 900 | 10²⁰ | −0.212 | +333 | +319 | +317 | +318 | +321 | 1.56×10¹⁷ |
| 900 | 3×10²⁰ | −0.122 | +238 | +223 | +219 | +221 | +224 | 4.44×10¹⁷ |
| 900 | 10²¹ | −0.008 | +136 | +115 | +105 | +109 | +115 | 1.20×10¹⁸ |

With four different tenths of the k-points left out of the fit, the mean S at 300 K and 10¹⁹ holes per cm³ is +480.9, +480.7, +480.8 and +480.8.

With electrons, BoltzTraP2's sums give the following, with S in μV/K:

| T (K) | Net doping per cm³ | Fermi level into the band (eV) | S xx | S yy | S zz | Mean S | Mean S in the second model | σ/τ (S/(m s)) |
| --- | --- | --- | --- | --- | --- | --- | --- | --- |
| 300 | 10¹⁷ | −0.142 | −690 | −685 | −685 | −685 | −639 | 4.01×10¹⁵ |
| 300 | 3×10¹⁷ | −0.113 | −595 | −591 | −590 | −590 | −545 | 1.20×10¹⁶ |
| 300 | 10¹⁸ | −0.082 | −492 | −487 | −487 | −487 | −441 | 4.01×10¹⁶ |
| 300 | 3×10¹⁸ | −0.053 | −398 | −393 | −393 | −393 | −348 | 1.20×10¹⁷ |
| 300 | 10¹⁹ | −0.019 | −296 | −291 | −291 | −291 | −248 | 4.01×10¹⁷ |
| 300 | 3×10¹⁹ | +0.017 | −206 | −202 | −202 | −202 | −164 | 1.20×10¹⁸ |
| 300 | 10²⁰ | +0.074 | −119 | −116 | −115 | −116 | −85 | 3.98×10¹⁸ |
| 300 | 3×10²⁰ | +0.166 | −59 | −60 | −57 | −60 | −33 | 1.14×10¹⁹ |
| 300 | 10²¹ | +0.356 | −10 | −27 | −4 | −22 | −24 | 3.14×10¹⁹ |
| 600 | 10¹⁷ | −0.337 | −772 | −772 | −766 | −771 | −725 | 3.91×10¹⁵ |
| 600 | 3×10¹⁷ | −0.280 | −678 | −677 | −671 | −676 | −631 | 1.17×10¹⁶ |
| 600 | 10¹⁸ | −0.218 | −574 | −574 | −568 | −573 | −527 | 3.91×10¹⁶ |
| 600 | 3×10¹⁸ | −0.160 | −479 | −479 | −473 | −478 | −433 | 1.17×10¹⁷ |
| 600 | 10¹⁹ | −0.096 | −376 | −376 | −370 | −375 | −330 | 3.90×10¹⁷ |
| 600 | 3×10¹⁹ | −0.034 | −283 | −284 | −277 | −283 | −239 | 1.17×10¹⁸ |
| 600 | 10²⁰ | +0.047 | −185 | −187 | −179 | −186 | −145 | 3.84×10¹⁸ |
| 600 | 3×10²⁰ | +0.152 | −103 | −112 | −97 | −109 | −74 | 1.10×10¹⁹ |
| 600 | 10²¹ | +0.355 | −19 | −51 | −11 | −43 | −49 | 3.07×10¹⁹ |
| 900 | 10¹⁷ | −0.553 | −813 | −823 | −806 | −819 | −777 | 3.73×10¹⁵ |
| 900 | 3×10¹⁷ | −0.468 | −718 | −728 | −711 | −724 | −682 | 1.12×10¹⁶ |
| 900 | 10¹⁸ | −0.374 | −615 | −624 | −607 | −621 | −578 | 3.73×10¹⁶ |
| 900 | 3×10¹⁸ | −0.289 | −520 | −530 | −513 | −526 | −484 | 1.12×10¹⁷ |
| 900 | 10¹⁹ | −0.194 | −416 | −427 | −409 | −423 | −381 | 3.72×10¹⁷ |
| 900 | 3×10¹⁹ | −0.104 | −322 | −333 | −315 | −329 | −288 | 1.11×10¹⁸ |
| 900 | 10²⁰ | +0.004 | −220 | −233 | −213 | −229 | −191 | 3.65×10¹⁸ |
| 900 | 3×10²⁰ | +0.129 | −130 | −150 | −122 | −144 | −114 | 1.05×10¹⁹ |
| 900 | 10²¹ | +0.353 | −31 | −69 | −23 | −62 | −70 | 2.99×10¹⁹ |

With four different tenths of the k-points left out of the fit, the mean S at 300 K and 10¹⁹ electrons per cm³ is −290.6, −290.9, −290.8 and −291.0.

### Limits

The error bar on a Seebeck coefficient from the bands alone is its largest change when a tenth of the k-points is left out of the fit. That covers the sampling alone, and not the functional or the model. Spin–orbit coupling is left out of S23, though heavy elements make up much of a band edge in the run that relaxed the cell, so that side's mass is uncertain. No power factor is given for holes. The holes' conductivity mass is over 3 electron masses, so they would go only about an atomic spacing between collisions, and band transport doesn't describe them. No power factor is given for electrons. It would need the static permittivity and the elastic constants of this cell from DFT. The holes are so heavy that they may hop, and the Seebeck coefficient of a band then doesn't apply. The bands are taken as rigid, and as they are at 0 K. Whether the crystal can be doped so far, or survives these temperatures, isn't decided here.
